# Simulated properties of Tl2GaRhF6, polymorph S1 (part 2 of 2)

The nominal charges in Tl2GaRhF6 are Tl +1, Ga +1, Rh +3 and F -1. A structure search gave the polymorphs and their orderings their names. “The learned potential” is the interatomic potential of that search. PET-MAD and PET-OMat are open learned potentials, and are named wherever they're used. These logs supplement a report on the compound, whose other calculations supply the inputs that aren't derived here.

S1, an ordered state, as relaxed in r²SCAN+rVV10 with no U, in fractional coordinates:
P-1; a 5.553, b 10.394, c 11.184, α 104.8, β 95.7, γ 93.6
Tl 2i 0.541 0.932 0.197
Tl 2i 0.968 0.316 0.845
Tl 2i 0.505 0.270 0.237
Tl 2i 0.547 0.250 0.586
Ga 1g 0.000 0.500 0.500
Ga 1b 0.000 0.000 0.500
Ga 1a 0.000 0.000 0.000
Ga 1e 0.500 0.500 0.000
Rh 2i 0.117 0.186 0.315
Rh 2i 0.068 0.673 0.816
F 2i 0.170 0.342 0.471
F 2i 0.824 0.110 0.410
F 2i 0.031 0.013 0.175
F 2i 0.101 0.148 0.635
F 2i 0.299 0.598 0.540
F 2i 0.721 0.961 0.575
F 2i 0.137 0.832 0.972
F 2i 0.200 0.550 0.937
F 2i 0.998 0.501 0.673
F 2i 0.677 0.578 0.894
F 2i 0.307 0.088 0.019
F 2i 0.551 0.663 0.126
Tl has 3 to 9 F at 2.53–3.12 Å (uncounted ones from 3.20); Ga has 6 F at 1.85–1.95 Å; Rh has 3 or 4 F at 2.03–2.35 Å; Tl–Rh contacts of 2.57–2.59 Å; Rh–Rh contacts of 2.52 Å.
By those neighbours, the Tl polyhedra share corners and edges with one another and form a three-dimensional network; no two Ga share an anion; no two Rh share an anion. All the bonds between cations and anions together form a three-dimensional network.

A calculation below may use another cell or other axes, or relax the structure again.

## Native point defects in polymorph S1 of Tl₂GaRhF₆

### The set-up

The host is state S1. Its space group is P-1, with 40 atoms in its smallest cell.

Each defect is put in a supercell of 80 atoms, whose edges are 11.11, 11.18 and 11.48 Å and whose angles are 106.2°, 64.7° and 95.7°. A defect lies 11.11 Å from its nearest image. The supercell's vectors are the rows (−2, 0, 0), (0, 0, −1) and (−1, −1, 0) in the small cell's. The cell is held at the perfect crystal's size and shape, as suits a dilute defect, and all the atoms move, with no symmetry imposed.

The energies are from VASP in r²SCAN+rVV10, with plane waves to 420 eV and lighter PAW datasets than the crystal's own relaxation had, as is usual for supercells. The supercell has one k-point, (0.230, 0.270, 0.292), chosen so that the waves of the shortest lattice vectors are small there, which is meant to average a defect level's dispersion. A second point, (0.188, 0.270, −0.250), is used to measure the error of that choice. VASP's output for the small cell, with these settings, ended as follows.

```
       N       E                     dE             d eps       ncg     rms          rms(c)
...
DAV:   2    -0.714493996628E+03    0.11264E+00   -0.45131E-01  7340   0.246E+00    0.137E+00
DAV:   3    -0.714492828213E+03    0.11684E-02   -0.16293E-01  7060   0.112E+00    0.772E-01
DAV:   4    -0.714494507706E+03   -0.16795E-02   -0.15395E-02  7940   0.461E-01    0.578E-01
DAV:   5    -0.714493409635E+03    0.10981E-02   -0.76489E-03  7110   0.359E-01    0.369E-01
DAV:   6    -0.714492259891E+03    0.11497E-02   -0.20431E-03  6560   0.190E-01    0.931E-02
DAV:   7    -0.714492214537E+03    0.45354E-04   -0.60957E-04  9500   0.935E-02    0.691E-02
DAV:   8    -0.714492245784E+03   -0.31247E-04   -0.63026E-05  5520   0.223E-02    0.333E-02
DAV:   9    -0.714492248658E+03   -0.28734E-05   -0.74219E-06  3500   0.159E-02
   1 F= -.71449225E+03 E0= -.71449225E+03  d E =-.193026E-16

  free  energy   TOTEN  =      -714.49224866 eV
  energy  without entropy=     -714.49224866  energy(sigma->0) =     -714.49224866
```

The perfect supercell's runs took 7 min of wall time on 16 CPU cores. VASP's last iterations for it, and its energy in eV, were these.

```
       N       E                     dE             d eps       ncg     rms          rms(c)
...
DAV:   5    -0.142906990916E+04    0.11169E-04   -0.40454E-02   952   0.508E-01    0.654E-01
DAV:   6    -0.142906845361E+04    0.14556E-02   -0.23823E-02   840   0.413E-01    0.387E-01
DAV:   7    -0.142906737366E+04    0.10800E-02   -0.89532E-03   904   0.257E-01    0.236E-01
DAV:   8    -0.142906665495E+04    0.71870E-03   -0.19261E-03   656   0.135E-01    0.139E-01
DAV:   9    -0.142906643952E+04    0.21544E-03   -0.16234E-03   752   0.110E-01    0.498E-02
DAV:  10    -0.142906652852E+04   -0.89004E-04   -0.44171E-04   504   0.597E-02
   1 F= -.14290665E+04 E0= -.14290665E+04  d E =-.606919E-16

  free  energy   TOTEN  =     -1429.06652852 eV
  energy  without entropy=    -1429.06652852  energy(sigma->0) =    -1429.06652852
```

With the second sampling of k, which measures the error of the first, it gave this.

```
   1 F= -.14290803E+04 E0= -.14290803E+04  d E =-.453664E-38
```

Its levels round the gap, in eV, were these.

```
 k-point     1 :       0.2300    0.2700    0.2920
  band No.  band energies     occupation
    355       3.3963      2.00000
    356       3.4074      2.00000
    357       3.4102      2.00000
    358       3.4391      2.00000
    359       3.4474      2.00000
    360       3.4601      2.00000
    361       4.4904      0.00000
    362       4.5385      0.00000
    363       4.6584      0.00000
    364       4.7472      0.00000
    365       5.1940      0.00000
    366       5.2517      0.00000
```

It printed this electrostatic potential at each atom, as an electron's energy in eV. Its atoms are F 1 to 48, Ga 49 to 56, Rh 57 to 64 and Tl 65 to 80.

```
       1 -81.1456       2 -81.1446       3 -80.5559       4 -80.5604       5 -81.4223
       6 -81.4239       7 -80.0201       8 -80.0189       9 -80.3171      10 -80.3165
      11 -80.4265      12 -80.4272      13 -81.1770      14 -81.1762      15 -80.8191
      16 -80.8156      17 -80.9674      18 -80.9631      19 -80.0474      20 -80.0456
      21 -80.3626      22 -80.3632      23 -80.1971      24 -80.1948      25 -81.1448
      26 -81.1471      27 -80.5586      28 -80.5586      29 -81.4224      30 -81.4249
      31 -80.0193      32 -80.0191      33 -80.3153      34 -80.3164      35 -80.4261
      36 -80.4273      37 -81.1789      38 -81.1730      39 -80.8166      40 -80.8152
      41 -80.9658      42 -80.9657      43 -80.0473      44 -80.0472      45 -80.3639
      46 -80.3639      47 -80.1962      48 -80.1975      49 -71.3260      50 -71.0435
      51 -71.4889      52 -71.0578      53 -71.3260      54 -71.0435      55 -71.4888
      56 -71.0578      57 -73.6458      58 -73.6446      59 -73.4484      60 -73.4474
      61 -73.6445      62 -73.6482      63 -73.4480      64 -73.4491      65 -91.2204
      66 -91.2205      67 -91.0227      68 -91.2717      69 -91.0451      70 -91.0454
      71 -91.0229      72 -91.2727      73 -91.2204      74 -91.2203      75 -91.0227
      76 -91.2727      77 -91.0450      78 -91.0454      79 -91.0229      80 -91.2726
```

With these settings the largest force in the small cell was 0.126 eV/Å, so its atoms were relaxed again, which left 0.012 eV/Å on a 4×3×2 mesh. All the work on the small cell took 9 min of wall time on 60 CPU cores. The perfect supercell's energy is −1429.0665 eV, or −17.8633 eV per atom, against −714.4922/40 = −17.8623 from the small cell on that mesh. Defects are compared with the perfect supercell, and the second sampling shows how much of that difference cancels.

A defect's formation energy is

E_f = E_defect − E_perfect + E_corr − Σ n_i μ_i + q (E_v + E_F),

where n_i atoms of element i are added from a reservoir at the chemical potential μ_i, q is the defect's charge, E_v is the top of the valence band, E_F is the Fermi level above it, and E_corr removes what the charge owes to the cell's finite size. The sections that follow find each term.

### The band edges and the screening

These are the small cell's levels, in eV, at the k-points that hold the valence band's top and the conduction band's bottom.

```
 k-point     1 :       0.0000    0.0000    0.0000
  band No.  band energies     occupation
    177       3.4059      2.00000
    178       3.4104      2.00000
    179       3.4333      2.00000
    180       3.4663      2.00000
    181       4.5565      0.00000
    182       4.9056      0.00000
    183       5.2022      0.00000

 k-point    13 :       0.5000    0.3333    0.5000
  band No.  band energies     occupation
    178       3.3160      2.00000
    179       3.4123      2.00000
    180       3.4580      2.00000
    181       4.3858      0.00000
    182       4.5538      0.00000
    183       5.2079      0.00000
    184       5.3619      0.00000
```

In the small cell the valence band's top is at 3.466 eV and the conduction band's bottom at 4.386 eV, from the cell's mean electrostatic potential. That is a gap of 0.92 eV, against 0.93 eV with the fuller PAW datasets and cutoff of the crystal's own relaxation.

A semilocal gap is too narrow, and it's mostly the edges that are wrong, while a localised level stays nearly put against the mean potential. So the edges were also calculated in HSE06, at the same geometry, and both functionals were given the same 2×1×1 mesh. Together the two took 4 min of wall time on 60 CPU cores.

r²SCAN+rVV10 gave these levels at the two edges.

```
 k-point     1 :       0.0000    0.0000    0.0000
  band No.  band energies     occupation
    177       3.3958      2.00000
    178       3.4009      2.00000
    179       3.4218      2.00000
    180       3.4542      2.00000
    181       4.5460      0.00000
    182       4.8948      0.00000
    183       5.1914      0.00000

 k-point     2 :       0.5000    0.0000    0.0000
  band No.  band energies     occupation
    178       3.2977      2.00000
    179       3.4054      2.00000
    180       3.4496      2.00000
    181       4.4521      0.00000
    182       4.5674      0.00000
    183       5.1633      0.00000
    184       5.3639      0.00000
```

HSE06 gave these levels at the two edges.

```
 k-point     1 :       0.0000    0.0000    0.0000
  band No.  band energies     occupation
    177       2.3481      2.00000
    178       2.3866      2.00000
    179       2.5166      2.00000
    180       2.5296      2.00000
    181       5.0727      0.00000
    182       5.4455      0.00000
    183       5.8374      0.00000

 k-point     2 :       0.5000    0.0000    0.0000
  band No.  band energies     occupation
    178       2.3828      2.00000
    179       2.4633      2.00000
    180       2.4719      2.00000
    181       4.7358      0.00000
    182       4.8598      0.00000
    183       5.8300      0.00000
    184       6.0162      0.00000
```

| Edge on that mesh | r²SCAN+rVV10 (eV) | HSE06 (eV) | Shift (eV) |
|---|---|---|---|
| Valence top | 3.454 | 2.530 | −0.925 |
| Conduction bottom | 4.452 | 4.736 | +0.284 |

With those shifts E_v = 3.466 + (−0.925) = 2.542 eV, and the gap is 4.386 + (0.284) − (2.542) = 2.13 eV. All Fermi levels and transition levels below are measured from this E_v. The defects' own energies stay those of r²SCAN+rVV10. Spin–orbit coupling is left out.

A charged defect is screened by both the electrons and the relaxed ions, so its correction needs the static permittivity.

The tensor is the one that DFT gave for this polymorph's dielectric response, and its principal values are 10.6, 15.2 and 17.1.

| Static permittivity | x | y | z |
|---|---|---|---|
| x | 16.25 | 0.21 | −1.00 |
| y | 0.21 | 12.62 | −2.60 |
| z | −1.00 | −2.60 | 14.04 |

### The chemical potentials

The potentials must add up to the crystal's energy, and mustn't be so high that another phase would grow instead. From the competing phases that the structure search had relaxed in its learned potential, those that bound this region were picked, with the pure elements, and calculated with the supercells' settings. Each takes the form that that potential puts lowest at 0 K, or a nearly equal one, so molecular elements are solids or lone molecules with no thermal energy. A phase whose cell had already been relaxed in DFT, for the crystal's stability, keeps that cell, and only its atoms move.

VASP's last line for each phase is this, with the cell that it's for.

```
F4              1 F= -.11426469E+02 E0= -.11426469E+02  d E =-.148604E-58
F6Ga2           1 F= -.62293002E+02 E0= -.62293002E+02  d E =-.572706E-27
F6Rh2           1 F= -.79327791E+02 E0= -.79327791E+02  d E =-.327070E-22
Ga4             1 F= -.44131874E+02 E0= -.44129737E+02  d E =-.427402E-02
Ga2Tl6F12       1 F= -.42022417E+03 E0= -.42022417E+03  d E =-.196770E-11
F8Ga2Tl2        1 F= -.18199921E+03 E0= -.18199921E+03  d E =-.699614E-11
F6Rh1Tl3        1 F= -.21865375E+03 E0= -.21865375E+03  d E =-.366393E-13
F8Rh2Tl2        1 F= -.19889649E+03 E0= -.19889649E+03  d E =-.945460E-30
Tl2             1 F= -.10563237E+03 E0= -.10563047E+03  d E =-.379779E-02
Rh1             1 F= -.23987419E+02 E0= -.23984346E+02  d E =-.614547E-02
```

A phase's energy is its E0 over its atoms, and its formation energy is that less the pure elements' in the same proportions. For the crystal that is −17.8623 − (0.2000 × (−52.8152) + 0.1000 × (−11.0324) + 0.1000 × (−23.9843) + 0.6000 × (−2.8566)) = −2.084 eV per atom.

| Phase | Space group | Energy (eV/atom) | Formation energy (eV/atom) | In the learned potential | Source | Wall time |
|---|---|---|---|---|---|---|
| F | C2/c | −2.8566 | 0.000 | 0.000 | DFT | 4 min on 16 CPU cores, with the cell's relaxation |
| GaF₃ | R-3c | −7.7866 | −2.886 | −2.912 | DFT | 56 s on 16 CPU cores, with the cell held |
| RhF₃ | R-3c | −9.9160 | −1.777 | −1.618 | DFT | 2 min on 16 CPU cores, with the cell held |
| Ga | Cmce | −11.0324 | 0.000 | 0.000 | DFT | 6 min on 16 CPU cores, with the cell's relaxation |
| Tl₃GaF₆ | C2/c | −21.0112 | −2.349 | −2.246 | DFT | 8 min on 60 CPU cores, with the cell's relaxation |
| TlGaF₄ | C2/c | −15.1666 | −2.621 | −2.575 | DFT | 5 min on 16 CPU cores, with the cell held |
| Tl₃RhF₆ | C2/m | −21.8654 | −1.908 | −1.749 | DFT | 3 min on 16 CPU cores, with the cell held |
| TlRhF₄ | C2/c | −16.5747 | −1.870 | −1.712 | DFT | 22 min on 16 CPU cores, with the cell's relaxation |
| Tl | P6_3/mmc | −52.8152 | 0.000 | 0.000 | DFT | 3 min on 16 CPU cores, with the cell's relaxation |
| Rh | Fm-3m | −23.9843 | 0.000 | 0.000 | DFT | 24 s on 16 CPU cores, with the cell held |
| Tl₂GaRhF₆ | P-1 | −17.8623 | −2.084 |  | DFT |  |

With these settings the crystal lies 125 meV per atom above a mixture of TlGaF₄, Tl₃RhF₆ and Rh, so no chemical potentials make it stable. A choice has to be made, and the one made here is to raise every other phase by those 125 meV per atom. The crystal then just touches that mixture, and the potentials can move only as far as the mixture's own can. This describes a metastable crystal that is kept from splitting, and a potential can exceed its pure element's by that much.

Writing Δμ for a potential less the pure element's, the crystal requires 0.2000 Δμ(Tl) + 0.1000 Δμ(Ga) + 0.1000 Δμ(Rh) + 0.6000 Δμ(F) = −2.084 eV. The region's corners are these, in eV.

| Δμ(Tl) | Δμ(Ga) | Δμ(Rh) | Δμ(F) | Phases that it touches |
|---|---|---|---|---|
| −1.38 | −4.38 | 0.13 | −2.31 | TlGaF₄, Tl₃RhF₆, TlRhF₄, Rh |
| −1.28 | −4.29 | 0.12 | −2.35 | Tl₃GaF₆, TlGaF₄, Tl₃RhF₆, Rh |

Two conditions are followed in full, each the mean of the corners at one extreme. Tl-rich, where the crystal touches Tl₃GaF₆, TlGaF₄, Tl₃RhF₆ and Rh, has Δμ = −1.28 eV for Tl, −4.29 eV for Ga, 0.12 eV for Rh and −2.35 eV for F. Tl-poor, where the crystal touches TlGaF₄, Tl₃RhF₆, TlRhF₄ and Rh, has Δμ = −1.38 eV for Tl, −4.38 eV for Ga, 0.13 eV for Rh and −2.31 eV for F.

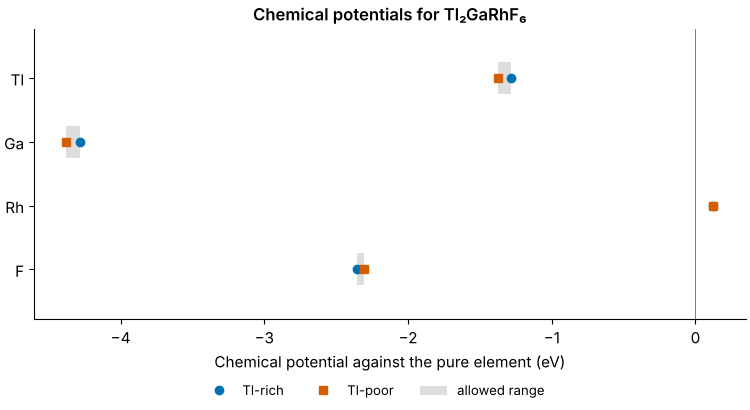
The range over which each element's chemical potential can vary, and its values under the two conditions that are used. The ranges aren't independent, since the potentials must add up to the crystal's own energy.

### Choosing each defect's site

The small cell has 22 distinct sites, and the widest corners of the atoms' Voronoi cells give 8 distinct voids. Its vectors are (5.552, 0.012, −0.015), (−0.669, 10.372, 0.023) and (−1.084, −2.951, 10.734) Å.

| Site | Fractional coordinates | In the small cell | Nearest atom (Å) |
|---|---|---|---|
| Tl1 | 0.541 0.932 0.197 | 2 |  |
| Tl2 | 0.968 0.316 0.845 | 2 |  |
| Tl3 | 0.505 0.270 0.237 | 2 |  |
| Tl4 | 0.547 0.250 0.586 | 2 |  |
| Ga1 | 0.000 0.500 0.500 | 1 |  |
| Ga2 | 0.000 0.000 0.500 | 1 |  |
| Ga3 | 0.000 0.000 0.000 | 1 |  |
| Ga4 | 0.500 0.500 0.000 | 1 |  |
| Rh1 | 0.117 0.186 0.315 | 2 |  |
| Rh2 | 0.068 0.673 0.816 | 2 |  |
| F1 | 0.170 0.342 0.471 | 2 |  |
| F2 | 0.824 0.110 0.410 | 2 |  |
| F3 | 0.031 0.013 0.175 | 2 |  |
| F4 | 0.101 0.148 0.635 | 2 |  |
| F5 | 0.299 0.598 0.540 | 2 |  |
| F6 | 0.721 0.961 0.575 | 2 |  |
| F7 | 0.137 0.832 0.972 | 2 |  |
| F8 | 0.200 0.550 0.937 | 2 |  |
| F9 | 0.998 0.501 0.673 | 2 |  |
| F10 | 0.677 0.578 0.894 | 2 |  |
| F11 | 0.307 0.088 0.019 | 2 |  |
| F12 | 0.551 0.663 0.126 | 2 |  |
| void 1 | 0.436 0.473 0.691 | 2 | 2.46 |
| void 2 | 0.270 0.358 0.694 | 2 | 2.23 |
| void 3 | 0.358 0.478 0.762 | 2 | 2.2 |
| void 4 | 0.738 0.153 0.713 | 2 | 2.18 |
| void 5 | 0.371 0.443 0.358 | 2 | 2.18 |
| void 6 | 0.709 0.406 0.744 | 2 | 2.15 |
| void 7 | 0.464 0.736 0.967 | 2 | 2.12 |
| void 8 | 0.709 0.108 0.171 | 2 | 2.1 |

Every vacancy, interstitial and antisite was first relaxed, shaken and neutral, in the potential PET-MAD, with the far atoms held, and the lowest site of each kind went on to DFT. Cations and anions were put on one another's sites only where their electronegativities are close. Such a potential knows no charge states, so a charged defect may prefer another site. The table gives the energy that it returned for each, in eV, with a star where the relaxation hadn't ended. The perfect supercell's was −395.763.

| Defect | Sites | Chosen |
|---|---|---|
| Tl vacancy | Tl1 −392.002; Tl2 −391.884; Tl3 −390.240; Tl4 −391.798 | Tl1 |
| Tl interstitial | void 1 −398.055; void 2 −398.077; void 3 −398.023; void 4 −397.930*; void 5 −398.081; void 6 −398.080; void 7 −396.734; void 8 −396.075* | void 5 |
| Tl-on-Ga antisite | Ga1 −390.946; Ga2 −390.951; Ga3 −390.692; Ga4 −390.989 | Ga4 |
| Tl-on-Rh antisite | Rh1 −392.668; Rh2 −392.642 | Rh1 |
| Ga vacancy | Ga1 −387.406*; Ga2 −386.802; Ga3 −387.305; Ga4 −387.080 | Ga1 |
| Ga interstitial | void 1 −398.294; void 2 −398.291; void 3 −398.286; void 4 −398.531*; void 5 −398.299; void 6 −398.222; void 7 −397.555; void 8 −397.708* | void 4 |
| Ga-on-Tl antisite | Tl1 −395.590; Tl2 −395.640; Tl3 −396.680; Tl4 −395.648 | Tl3 |
| Ga-on-Rh antisite | Rh1 −395.120; Rh2 −394.838 | Rh1 |
| Rh vacancy | Rh1 −388.923; Rh2 −388.883 | Rh1 |
| Rh interstitial | void 1 −398.977; void 2 −399.017; void 3 −398.982; void 4 −398.511; void 5 −398.431; void 6 −399.303*; void 7 −398.542; void 8 −398.162 | void 6 |
| Rh-on-Tl antisite | Tl1 −395.251*; Tl2 −395.032; Tl3 −396.419; Tl4 −395.991 | Tl3 |
| Rh-on-Ga antisite | Ga1 −395.033; Ga2 −394.890; Ga3 −395.043; Ga4 −395.016 | Ga3 |
| F vacancy | F1 −388.793; F2 −389.414; F3 −389.005; F4 −389.452; F5 −389.370; F6 −389.343*; F7 −389.194; F8 −389.167; F9 −388.544; F10 −389.597; F11 −389.177; F12 −389.582 | F10 |
| F interstitial | void 1 −400.149; void 2 −400.146; void 3 −400.143; void 4 −399.960; void 5 −400.163; void 6 −400.141; void 7 −399.835; void 8 −399.323 | void 5 |

Together these 74 relaxations took 3 min of wall time on 60 CPU cores.

### How a charged supercell is read

A charged supercell has a neutralising background, and its charge meets its own images. The correction is that of Kumagai and Oba: the energy of a point charge's lattice in the permittivity above is taken away, and so is q times the constant by which the potential at the far atoms differs from that point charge's. The scatter about that constant, to which strain, shifted layers and any carrier held far from the defect also add, goes into the error bar. One thing is added to their method. A host atom whose potential misses the far atoms' median by over 1.5 V, and five times their median miss, has usually changed its charge or its bonds. So it and its nearest neighbours aren't counted among the far atoms.

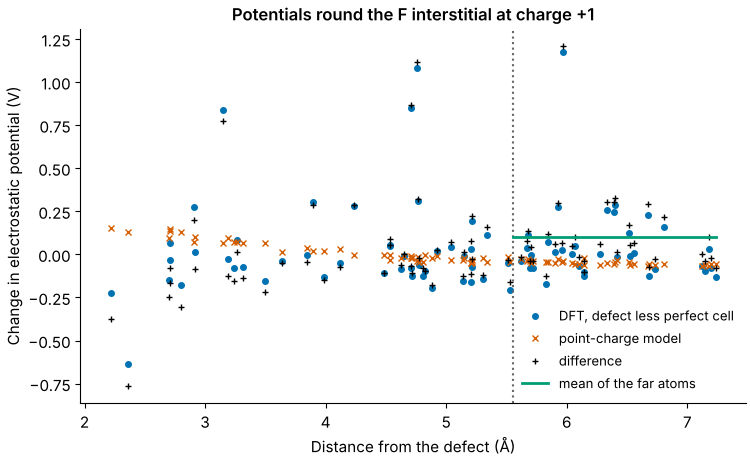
The change in potential at each atom round the F interstitial at charge +1, against that of a screened point charge. Beyond the dotted line, at 5.55 Å, the difference averages 0.102 V and scatters by 0.229 V.

Each defect's orbitals are measured from the perfect supercell's highest filled level, 3.460 eV, after aligning the two cells' mean potentials. Those well inside its gap, which ends at 1.03 eV on this scale, are listed, with the last filled and first empty ones. That highest level isn't E_v, since the supercell's one k-point misses the true band edges. In the same functional those lie at 0.01 and 0.93 eV on this scale. Atoms are numbered as in each supercell.

An orbital spans 1/Σw² atoms, where w are its shares in the atoms' spheres. The perfect supercell's highest filled and lowest empty orbitals span 9.1 and 11.9. A carrier counts as gone to a band if its orbital spans over 40% as many atoms as that band's, and lies no more than 0.35 eV into the gap from it. If the orbital closely resembles the band's own, twice that depth is allowed. An orbital that spans at most 12 atoms, and is centred within 3.2 Å of the defect, always counts as the defect's own. So does one that is mostly on a single ion, or whose band's edge is itself a level of single ions.

### The defects, one by one

Each energy's error bar adds these in quadrature, in this order: its change with the second sampling of k, the charge times the scatter of the far atoms' potentials, and the energy that the optimiser still expected to gain, or that of the last three steps where a large force was left. The sum goes up to the next 0.01 eV, unless it's within 0.003 eV of the one below, and is never under 0.01 eV. In VASP's lines F is the free energy and E0 the energy without smearing, which is the one used, and the count of steps starts again whenever the program did. Each defect's first charges were guessed from its ions' nominal charges or valence electrons, and go up to three steps towards neutral or just past it. The cheaper defects at least got a further charge where the last had a half-filled level or lost a carrier to a band, and some a second start where two charges had relaxed to different structures. Where a cation can lose or gain a lone pair, a charge two away from the nominal one was also started that way, though its carriers may have ended elsewhere, as its orbitals show. A transition level's error bar is found in the same way, from the difference of its two states' changes with k and from their other parts, over the change of charge.

The nominal charges, +1 for Tl, +1 for Ga, +3 for Rh and −1 for F, balance the formula and choose the charges and dopants that are tried. They needn't be the ions' real ones.

#### The Tl vacancy, on site Tl1

##### Charge +1, started with one Tl oxidised by two

VASP printed this energy after each step of the relaxation, in eV, and then these last iterations.

```
   1 F= -.13704682E+04 E0= -.13704566E+04  d E =-.232840E-01
   1 F= -.13735692E+04 E0= -.13735555E+04  d E =-.137357E+04
   2 F= -.13754208E+04 E0= -.13754056E+04  d E =-.137542E+04
   3 F= -.13767559E+04 E0= -.13767411E+04  d E =-.137676E+04
   4 F= -.13769268E+04 E0= -.13769118E+04  d E =-.137693E+04
   5 F= -.13770827E+04 E0= -.13770679E+04  d E =-.137708E+04
   6 F= -.13771821E+04 E0= -.13771670E+04  d E =-.137718E+04
   7 F= -.13773574E+04 E0= -.13773412E+04  d E =-.137736E+04
   8 F= -.13774320E+04 E0= -.13774165E+04  d E =-.137743E+04
   9 F= -.13774389E+04 E0= -.13774253E+04  d E =-.137744E+04
   1 F= -.13773887E+04 E0= -.13773733E+04  d E =-.307767E-01
   1 F= -.13774943E+04 E0= -.13774783E+04  d E =-.318663E-01
   1 F= -.13774464E+04 E0= -.13774310E+04  d E =-.306962E-01
   1 F= -.13775037E+04 E0= -.13774879E+04  d E =-.314455E-01
   1 F= -.13774996E+04 E0= -.13774841E+04  d E =-.310420E-01
   1 F= -.13775088E+04 E0= -.13774930E+04  d E =-.314098E-01

       N       E                     dE             d eps       ncg     rms          rms(c)
...
DAV:  28    -0.137750747848E+04    0.20528E-02   -0.19469E-03   520   0.570E-02    0.675E-01
DAV:  29    -0.137750850667E+04   -0.10282E-02   -0.11741E-03   448   0.405E-02    0.221E-01
DAV:  30    -0.137750894492E+04   -0.43825E-03   -0.50532E-04   424   0.344E-02    0.444E-01
DAV:  31    -0.137750867879E+04    0.26613E-03   -0.27389E-04   392   0.303E-02    0.197E-01
DAV:  32    -0.137750883941E+04   -0.16063E-03   -0.11478E-04   392   0.232E-02    0.295E-01
DAV:  33    -0.137750875403E+04    0.85385E-04   -0.27251E-04   392   0.218E-02
   1 F= -.13775088E+04 E0= -.13774930E+04  d E =-.314098E-01

  free  energy   TOTEN  =     -1377.50875403 eV
  energy  without entropy=    -1377.47734427  energy(sigma->0) =    -1377.49304915
```

It started from the atoms of charge −1, with that cation's neighbours drawn in. In 16 steps F fell by 7.04 eV, E0 ended at −1377.4931 eV, and the largest force ended at 0.095 eV/Å. Its electrons are even in number, and this run had no unpaired spins. The relaxation and the second sampling of k took 87 min of wall time on 16 CPU cores.

Its atoms are F 1 to 48, Ga 49 to 56, Rh 57 to 64 and Tl 65 to 79. These are the relaxed atoms nearest to the defect, and any others that moved far.

| Atom | From the defect (Å) | Offset x, y, z (Å) | Moved (Å) |
|---|---|---|---|
| F46 | 2.70 | 1.06 0.43 −2.45 | 0.11 |
| F29 | 2.82 | 2.65 0.92 −0.28 | 0.06 |
| F47 | 2.83 | 0.19 −2.72 −0.75 | 0.19 |
| F3 | 2.83 | 1.24 1.18 2.26 | 0.03 |
| F5 | 2.97 | −2.82 0.89 −0.27 | 0.04 |
| F12 | 3.06 | −1.84 0.47 2.39 | 0.08 |
| F32 | 3.09 | 2.00 −1.44 1.87 | 0.19 |
| F37 | 3.15 | −1.86 −0.33 −2.53 | 0.12 |
| Tl77 | 3.24 | −0.55 −2.34 2.16 | 0.26 |
| F21 | 3.28 | −1.27 2.29 −1.98 | 0.16 |
| Tl68 | 3.32 | −0.45 3.27 0.37 | 0.12 |
| Tl78 | 3.48 | −2.57 −2.28 −0.56 | 0.21 |
| Tl71 | 3.48 | 2.66 −2.18 −0.54 | 0.39 |
| Ga55 | 3.65 | 2.66 1.28 −2.15 | 0.06 |

VASP's levels round the last filled one were these, in eV.

```
 k-point     1 :       0.2300    0.2700    0.2920
  band No.  band energies     occupation
    348       2.6383      2.00000
    349       2.6566      1.99954
    350       2.6752      1.97140
    351       2.6854      1.85729
    352       2.6896      1.75833
    353       2.6979      1.43786
    354       2.7066      0.97559
    355       3.8463      0.00000
    356       3.8890      0.00000
    357       4.0369      0.00000
    358       4.0984      0.00000
    359       4.5235      0.00000
```

The mean potential at the atoms differs from the perfect cell's so that +0.324 eV is added to each, and the perfect cell's highest filled level, 3.460 eV, is taken away. The shares are from VASP's projections on the atoms.

| Band | Level (eV) | Filling | Atoms spanned | Largest shares |
|---|---|---|---|---|
| 353 | −0.44 | 0.72 | 8.5 | Rh60 17%, Rh61 15%, Rh64 12% |
| 354 | −0.43 | 0.49 | 9.4 | Rh63 14%, Rh64 12%, Rh58 12% |
| 355 | 0.71 | 0.00 | 11.8 | Rh58 13%, Rh61 13%, Rh62 11% |
| 356 | 0.75 | 0.00 | 12.2 | Rh58 13%, Rh61 13%, Rh62 12% |
| 357 | 0.90 | 0.00 | 13.2 | Rh57 11%, Rh62 11%, Rh60 10% |

The orbital that holds the hole, or part of it, spans 8.5 atoms and lies near the valence band's edge, so the hole has gone to the band. From this start the defect doesn't localise that carrier, so this isn't counted as a charge state of its own. The carrier is taken as free, which leaves out any weaker binding.

##### Charge −1

VASP printed this energy after each step of the relaxation, in eV, and then these last iterations.

```
   1 F= -.13712423E+04 E0= -.13712423E+04  d E =-.930425E-33
   1 F= -.13713694E+04 E0= -.13713694E+04  d E =-.137137E+04
   2 F= -.13715332E+04 E0= -.13715332E+04  d E =-.137153E+04
   3 F= -.13714340E+04 E0= -.13714340E+04  d E =-.137143E+04
   4 F= -.13715665E+04 E0= -.13715665E+04  d E =-.137157E+04
   5 F= -.13715544E+04 E0= -.13715544E+04  d E =-.137155E+04
   6 F= -.13715816E+04 E0= -.13715816E+04  d E =-.137158E+04
   7 F= -.13715810E+04 E0= -.13715810E+04  d E =-.137158E+04
   8 F= -.13715862E+04 E0= -.13715862E+04  d E =-.137159E+04
   9 F= -.13715835E+04 E0= -.13715835E+04  d E =-.137158E+04
  10 F= -.13715901E+04 E0= -.13715901E+04  d E =-.137159E+04
  11 F= -.13715907E+04 E0= -.13715907E+04  d E =-.137159E+04
  12 F= -.13715949E+04 E0= -.13715949E+04  d E =-.137159E+04
  13 F= -.13715942E+04 E0= -.13715942E+04  d E =-.137159E+04
  14 F= -.13715959E+04 E0= -.13715959E+04  d E =-.137160E+04
  15 F= -.13715932E+04 E0= -.13715932E+04  d E =-.137159E+04
  16 F= -.13715962E+04 E0= -.13715962E+04  d E =-.137160E+04
   1 F= -.13715963E+04 E0= -.13715963E+04  d E =-.192226E-30

       N       E                     dE             d eps       ncg     rms          rms(c)
...
DAV:   6    -0.137159809311E+04    0.28778E-02   -0.13350E-02   832   0.334E-01    0.360E-01
DAV:   7    -0.137159693441E+04    0.11587E-02   -0.17197E-02   848   0.359E-01    0.203E-01
DAV:   8    -0.137159681365E+04    0.12076E-03   -0.35049E-03   816   0.161E-01    0.176E-01
DAV:   9    -0.137159633285E+04    0.48080E-03   -0.77515E-04   600   0.110E-01    0.117E-01
DAV:  10    -0.137159618148E+04    0.15137E-03   -0.29865E-03   784   0.193E-01    0.559E-02
DAV:  11    -0.137159626532E+04   -0.83837E-04   -0.86939E-04   632   0.780E-02
   1 F= -.13715963E+04 E0= -.13715963E+04  d E =-.192226E-30

  free  energy   TOTEN  =     -1371.59626532 eV
  energy  without entropy=    -1371.59626532  energy(sigma->0) =    -1371.59626532
```

At this charge every ion could keep its nominal one. It started from the perfect crystal's positions, slightly shaken. In 18 steps F fell by 0.35 eV, E0 ended at −1371.5963 eV, and the largest force ended at 0.073 eV/Å. Its electrons are even in number, and this run had no unpaired spins. The relaxation and the second sampling of k took 21 min of wall time on 16 CPU cores.

Its atoms are F 1 to 48, Ga 49 to 56, Rh 57 to 64 and Tl 65 to 79. These are the relaxed atoms nearest to the defect, and any others that moved far.

| Atom | From the defect (Å) | Offset x, y, z (Å) | Moved (Å) |
|---|---|---|---|
| F46 | 2.63 | 1.05 0.45 −2.37 | 0.08 |
| F47 | 2.76 | 0.21 −2.65 −0.72 | 0.15 |
| F29 | 2.85 | 2.69 0.91 −0.24 | 0.02 |
| F3 | 2.88 | 1.27 1.19 2.30 | 0.05 |
| F5 | 2.94 | −2.80 0.88 −0.23 | 0.05 |
| F12 | 3.07 | −1.80 0.42 2.46 | 0.04 |
| F32 | 3.10 | 1.98 −1.43 1.90 | 0.18 |
| F37 | 3.12 | −1.89 −0.34 −2.46 | 0.07 |
| F21 | 3.26 | −1.26 2.28 −1.96 | 0.14 |
| Tl77 | 3.28 | −0.54 −2.33 2.24 | 0.23 |
| Tl68 | 3.32 | −0.41 3.27 0.43 | 0.14 |
| Tl78 | 3.45 | −2.56 −2.26 −0.51 | 0.20 |
| Tl71 | 3.52 | 2.71 −2.19 −0.51 | 0.34 |
| Ga55 | 3.62 | 2.65 1.29 −2.10 | 0.07 |

VASP's levels round the last filled one were these, in eV.

```
 k-point     1 :       0.2300    0.2700    0.2920
  band No.  band energies     occupation
    349       3.0962      2.00000
    350       3.1279      2.00000
    351       3.1455      2.00000
    352       3.1637      2.00000
    353       3.1975      2.00000
    354       3.2070      2.00000
    355       4.2222      0.00000
    356       4.3035      0.00000
    357       4.4053      0.00000
    358       4.5008      0.00000
    359       4.9266      0.00000
    360       4.9770      0.00000
```

The mean potential at the atoms differs from the perfect cell's so that +0.249 eV is added to each, and the perfect cell's highest filled level, 3.460 eV, is taken away. The shares are from VASP's projections on the atoms.

| Band | Level (eV) | Filling | Atoms spanned | Largest shares |
|---|---|---|---|---|
| 354 | 0.00 | 1.00 | 2.7 | Rh60 46%, Rh61 39% |
| 355 | 1.01 | 0.00 | 6.7 | Rh58 24%, Rh62 21%, Rh59 15% |

VASP's potentials at the atoms were these, in eV.

```
       1 -81.3765       2 -81.3932       3 -80.6610       4 -80.7956       5 -81.6056
       6 -81.6561       7 -80.2767       8 -80.2807       9 -80.6478      10 -80.5322
      11 -80.6876      12 -80.6918      13 -81.4490      14 -81.4832      15 -81.0098
      16 -80.9718      17 -81.2620      18 -81.2161      19 -80.2696      20 -80.1990
      21 -80.6106      22 -80.6579      23 -80.3602      24 -80.4384      25 -81.3769
      26 -81.3602      27 -80.8395      28 -80.8296      29 -81.4782      30 -81.5911
      31 -80.3350      32 -80.2690      33 -80.3968      34 -80.6304      35 -80.7632
      36 -80.7212      37 -81.3900      38 -81.4598      39 -81.1215      40 -81.0004
      41 -81.2713      42 -81.1803      43 -80.3453      44 -80.3445      45 -80.5426
      46 -80.1540      47 -80.3424      48 -80.4994      49 -71.6481      50 -71.3415
      51 -71.7702      52 -71.2953      53 -71.5809      54 -71.3268      55 -71.6504
      56 -71.3517      57 -73.8568      58 -73.9722      59 -73.7462      60 -73.6987
      61 -73.8658      62 -73.9452      63 -73.7350      64 -73.6983      65 -91.5415
      66 -91.5547      67 -91.3800      68 -91.4773      69 -91.3755      70 -91.3641
      71 -91.2160      72 -91.6123      73 -91.5152      74 -91.3666      75 -91.5725
      76 -91.3800      77 -91.2556      78 -91.2428      79 -91.5884
```

The point-charge model gives +0.136 eV for the images. Beyond 5.55 Å the 31 far atoms' potentials differ from the model's by +0.217 V, with a scatter of 0.061 V. So E_corr = 0.136 − (−1)(0.217) = +0.353 eV.

E_defect − E_perfect = −1371.5963 − (−1429.0665) = 57.470 eV.

With the second sampling of k the same atoms gave this.

```
   1 F= -.13716097E+04 E0= -.13716097E+04  d E =-.316424E-14
```

There the difference is −1371.6097 − (−1429.0803) = 57.471 eV. The error bar is √(0.000² + 0.061² + 0.001²), which is rounded to 0.06 eV.

Against the pure elements, with E_F = 0, E_f = 57.470 + (0.353) + (−52.815) + (−1)(2.542) = 2.47 ± 0.06 eV. It becomes 2.47 + (−1.28) = 1.18 eV when Tl-rich and 2.47 + (−1.38) = 1.09 eV when Tl-poor.

#### The Tl interstitial, from void 5

##### Charge +1

VASP printed this energy after each step of the relaxation, in eV, and then these last iterations.

```
   1 F= -.14857826E+04 E0= -.14857826E+04  d E =-.584497E-25
   1 F= -.14858410E+04 E0= -.14858410E+04  d E =-.148584E+04
   2 F= -.14859167E+04 E0= -.14859167E+04  d E =-.148592E+04
   3 F= -.14859320E+04 E0= -.14859320E+04  d E =-.148593E+04
   4 F= -.14859657E+04 E0= -.14859657E+04  d E =-.148597E+04
   5 F= -.14859605E+04 E0= -.14859605E+04  d E =-.148596E+04
   6 F= -.14860036E+04 E0= -.14860036E+04  d E =-.148600E+04
   7 F= -.14859971E+04 E0= -.14859971E+04  d E =-.148600E+04
   8 F= -.14860143E+04 E0= -.14860143E+04  d E =-.148601E+04
   9 F= -.14860090E+04 E0= -.14860090E+04  d E =-.148601E+04
  10 F= -.14860192E+04 E0= -.14860192E+04  d E =-.148602E+04
  11 F= -.14860167E+04 E0= -.14860167E+04  d E =-.148602E+04
  12 F= -.14860206E+04 E0= -.14860206E+04  d E =-.148602E+04
  13 F= -.14860172E+04 E0= -.14860172E+04  d E =-.148602E+04
  14 F= -.14860217E+04 E0= -.14860217E+04  d E =-.148602E+04
  15 F= -.14860203E+04 E0= -.14860203E+04  d E =-.148602E+04
  16 F= -.14860222E+04 E0= -.14860222E+04  d E =-.148602E+04
   1 F= -.14860211E+04 E0= -.14860211E+04  d E =-.688379E-17

       N       E                     dE             d eps       ncg     rms          rms(c)
...
DAV:   6    -0.148602240927E+04    0.25348E-02   -0.10712E-02   872   0.303E-01    0.306E-01
DAV:   7    -0.148602172058E+04    0.68868E-03   -0.14761E-02   848   0.337E-01    0.170E-01
DAV:   8    -0.148602148054E+04    0.24005E-03   -0.21973E-03   816   0.145E-01    0.141E-01
DAV:   9    -0.148602124269E+04    0.23785E-03   -0.10192E-03   672   0.973E-02    0.777E-02
DAV:  10    -0.148602113365E+04    0.10903E-03   -0.17020E-03   824   0.146E-01    0.465E-02
DAV:  11    -0.148602114748E+04   -0.13826E-04   -0.48009E-04   536   0.560E-02
   1 F= -.14860211E+04 E0= -.14860211E+04  d E =-.688379E-17

  free  energy   TOTEN  =     -1486.02114748 eV
  energy  without entropy=    -1486.02114748  energy(sigma->0) =    -1486.02114748
```

At this charge every ion could keep its nominal one. It started from PET-MAD's structure, slightly shaken. In 18 steps F fell by 0.24 eV, E0 ended at −1486.0212 eV, and the largest force ended at 0.053 eV/Å. Its electrons are even in number, and this run had no unpaired spins. The relaxation and the second sampling of k took 21 min of wall time on 16 CPU cores.

Its atoms are F 1 to 48, Ga 49 to 56, Rh 57 to 64 and Tl 65 to 81. These are the relaxed atoms nearest to the defect, and any others that moved far.

| Atom | From the defect (Å) | Offset x, y, z (Å) | Moved (Å) |
|---|---|---|---|
| Tl81 (the defect's) | 0.00 | 0.00 0.00 0.00 |  |
| F34 | 2.67 | 1.00 −1.93 1.55 | 0.13 |
| F44 | 2.71 | −0.85 −0.72 −2.47 | 0.25 |
| F33 | 2.76 | −1.54 −0.01 2.30 | 0.19 |
| F26 | 2.77 | 1.50 0.52 2.27 | 0.14 |
| F47 | 2.77 | 0.20 1.79 −2.10 | 0.10 |
| F18 | 2.82 | 2.76 −0.57 0.13 | 0.11 |
| F42 | 2.92 | −2.88 −0.50 0.06 | 0.09 |
| Tl78 | 3.01 | −0.95 2.55 1.29 | 0.79 |
| Tl76 | 3.06 | 0.23 −2.90 −0.93 | 0.33 |
| F40 | 3.26 | 1.80 −0.20 −2.71 | 0.05 |
| Ga49 | 3.44 | 2.58 −1.06 2.02 | 0.15 |
| Rh64 | 3.50 | 2.55 −1.89 −1.46 | 0.06 |
| F32 | 3.55 | 1.71 3.05 0.60 | 0.09 |

VASP's levels round the last filled one were these, in eV.

```
 k-point     1 :       0.2300    0.2700    0.2920
  band No.  band energies     occupation
    361       3.6462      2.00000
    362       3.6567      2.00000
    363       3.6855      2.00000
    364       3.6947      2.00000
    365       3.7153      2.00000
    366       3.7306      2.00000
    367       4.7294      0.00000
    368       4.8065      0.00000
    369       4.9097      0.00000
    370       5.0215      0.00000
    371       5.4283      0.00000
    372       5.4934      0.00000
```

The mean potential at the atoms differs from the perfect cell's so that −0.234 eV is added to each, and the perfect cell's highest filled level, 3.460 eV, is taken away. The shares are from VASP's projections on the atoms.

| Band | Level (eV) | Filling | Atoms spanned | Largest shares |
|---|---|---|---|---|
| 366 | 0.04 | 1.00 | 4 | Rh63 37%, Rh58 31%, Rh60 10% |
| 367 | 1.04 | 0.00 | 7.4 | Rh61 24%, Rh64 18%, Rh57 16% |

VASP's potentials at the atoms were these, in eV.

```
       1 -80.9990       2 -80.8101       3 -80.1877       4 -80.2967       5 -81.1549
       6 -81.1526       7 -79.7503       8 -79.8163       9 -80.1178      10 -80.0510
      11 -80.2387      12 -80.4919      13 -80.9886      14 -80.9820      15 -80.5494
      16 -80.5313      17 -80.7099      18 -80.8351      19 -79.7124      20 -79.7628
      21 -80.1400      22 -80.1049      23 -80.0341      24 -79.9393      25 -80.8407
      26 -80.8612      27 -80.3853      28 -80.6245      29 -81.1816      30 -81.1225
      31 -79.7297      32 -79.6804      33 -80.0797      34 -80.2110      35 -80.3535
      36 -80.0857      37 -80.9424      38 -80.9768      39 -80.5930      40 -80.5318
      41 -80.7745      42 -80.8226      43 -79.9260      44 -79.8453      45 -80.1835
      46 -80.1948      47 -80.1577      48 -79.9696      49 -71.1223      50 -70.8923
      51 -71.2050      52 -70.7585      53 -71.0632      54 -70.7405      55 -71.2391
      56 -70.8542      57 -73.4157      58 -73.3314      59 -73.1996      60 -73.1778
      61 -73.4247      62 -73.3546      63 -73.1874      64 -73.2671      65 -91.0005
      66 -90.9073      67 -90.6890      68 -90.9707      69 -90.7337      70 -90.7181
      71 -90.8625      72 -90.9185      73 -91.0077      74 -90.8441      75 -90.5830
      76 -91.2560      77 -90.6363      78 -90.9490      79 -90.8541      80 -90.9789
      81 -91.0356
```

The point-charge model gives +0.136 eV for the images. Beyond 5.55 Å the 33 far atoms' potentials differ from the model's by −0.226 V, with a scatter of 0.064 V. So E_corr = 0.136 − (+1)(−0.226) = +0.362 eV.

E_defect − E_perfect = −1486.0212 − (−1429.0665) = −56.955 eV.

With the second sampling of k the same atoms gave this.

```
   1 F= -.14860294E+04 E0= -.14860294E+04  d E =-.188399E-16
```

There the difference is −1486.0294 − (−1429.0803) = −56.949 eV. The error bar is √(0.006² + 0.064² + 0.002²), which is rounded to 0.07 eV.

Against the pure elements, with E_F = 0, E_f = −56.955 + (0.362) − (−52.815) + (+1)(2.542) = −1.24 ± 0.07 eV. It becomes −1.24 − (−1.28) = 0.05 eV when Tl-rich and −1.24 − (−1.38) = 0.14 eV when Tl-poor.

##### Charge 0

VASP printed this energy after each step of the relaxation, in eV, and then these last iterations.

```
   1 F= -.14807406E+04 E0= -.14807404E+04  d E =-.292390E-03  mag=    -1.0000
   1 F= -.14809646E+04 E0= -.14809645E+04  d E =-.148096E+04  mag=    -1.0000
   2 F= -.14802571E+04 E0= -.14802571E+04  d E =-.148026E+04  mag=    -1.0000
   3 F= -.14812498E+04 E0= -.14812498E+04  d E =-.148125E+04  mag=    -1.0000
   4 F= -.14812545E+04 E0= -.14812545E+04  d E =-.148125E+04  mag=    -1.0000
   5 F= -.14813644E+04 E0= -.14813644E+04  d E =-.148136E+04  mag=    -1.0000
   6 F= -.14812532E+04 E0= -.14812532E+04  d E =-.148125E+04  mag=    -1.0000
   7 F= -.14814021E+04 E0= -.14814021E+04  d E =-.148140E+04  mag=    -1.0000
   8 F= -.14813998E+04 E0= -.14813998E+04  d E =-.148140E+04  mag=    -1.0000
   9 F= -.14814137E+04 E0= -.14814137E+04  d E =-.148141E+04  mag=    -1.0000
  10 F= -.14814091E+04 E0= -.14814091E+04  d E =-.148141E+04  mag=    -1.0000
  11 F= -.14814220E+04 E0= -.14814220E+04  d E =-.148142E+04  mag=    -1.0000
  12 F= -.14814190E+04 E0= -.14814190E+04  d E =-.148142E+04  mag=    -1.0000
  13 F= -.14814264E+04 E0= -.14814264E+04  d E =-.148143E+04  mag=    -1.0000
  14 F= -.14814234E+04 E0= -.14814234E+04  d E =-.148142E+04  mag=    -1.0000
  15 F= -.14814273E+04 E0= -.14814273E+04  d E =-.148143E+04  mag=    -1.0000
  16 F= -.14813792E+04 E0= -.14813792E+04  d E =-.148138E+04  mag=    -1.0000
  17 F= -.14814275E+04 E0= -.14814275E+04  d E =-.148143E+04  mag=    -1.0000
  18 F= -.14814273E+04 E0= -.14814273E+04  d E =-.148143E+04  mag=    -1.0000
   1 F= -.14814291E+04 E0= -.14814291E+04  d E =-.297972E-32  mag=    -1.0000

       N       E                     dE             d eps       ncg     rms          rms(c)
DAV:   1    -0.148142906612E+04   -0.14814E+04   -0.23958E-04   784   0.371E-02    0.447E-02
DAV:   2    -0.148142906693E+04   -0.80923E-06   -0.42215E-05   784   0.181E-02    0.409E-02
DAV:   3    -0.148142906531E+04    0.16143E-05   -0.14720E-05   760   0.107E-02
   1 F= -.14814291E+04 E0= -.14814291E+04  d E =-.297972E-32  mag=    -1.0000

  free  energy   TOTEN  =     -1481.42906531 eV
  energy  without entropy=    -1481.42906531  energy(sigma->0) =    -1481.42906531
```

It has 1 electron more than the nominal charges would give. It started from PET-MAD's structure, with the bonds round one or two ions bent to hold the extra charge, slightly shaken. In 20 steps F fell by 0.69 eV, E0 ended at −1481.4291 eV, and the largest force ended at 0.107 eV/Å. The cell's moment is −1.00 μB. The relaxation and the second sampling of k took 115 min of wall time on 16 CPU cores.

Its atoms are F 1 to 48, Ga 49 to 56, Rh 57 to 64 and Tl 65 to 81. These are the relaxed atoms nearest to the defect, and any others that moved far or hold much spin, with the moments that VASP found in their spheres.

| Atom | From the defect (Å) | Offset x, y, z (Å) | Moved (Å) | Moment (μB) |
|---|---|---|---|---|
| Tl81 (the defect's) | 0.00 | 0.00 0.00 0.00 |  | 0.00 |
| F34 | 2.66 | 0.95 −1.88 1.62 | 0.15 | 0.00 |
| F44 | 2.66 | −0.87 −0.62 −2.44 | 0.29 | 0.00 |
| F26 | 2.80 | 1.40 0.55 2.36 | 0.13 | 0.00 |
| F18 | 2.80 | 2.75 −0.46 0.25 | 0.17 | 0.00 |
| F47 | 2.81 | 0.21 1.88 −2.07 | 0.13 | 0.00 |
| F33 | 2.88 | −1.61 0.03 2.38 | 0.17 | 0.00 |
| F42 | 2.97 | −2.93 −0.46 0.15 | 0.07 | 0.00 |
| Tl76 | 3.04 | 0.16 −2.90 −0.88 | 0.38 | 0.00 |
| Tl78 | 3.04 | −1.02 2.53 1.35 | 0.71 | 0.00 |
| F40 | 3.21 | 1.79 −0.13 −2.66 | 0.05 | 0.00 |
| Rh64 | 3.38 | 2.51 −1.81 −1.35 | 0.06 | −0.39 |
| Ga49 | 3.43 | 2.51 −1.00 2.10 | 0.17 | 0.00 |
| F32 | 3.50 | 1.65 3.01 0.68 | 0.11 | 0.00 |
| Rh60 | 3.86 | −3.09 −1.86 −1.36 | 0.06 | 0.12 |
| Rh61 | 4.31 | −2.17 −3.73 0.03 | 0.09 | −0.68 |

VASP's levels round the last filled one were these, in eV.

```
 spin component 1
 k-point     1 :       0.2300    0.2700    0.2920
  band No.  band energies     occupation
    361       3.7013      1.00000
    362       3.7191      1.00000
    363       4.0080      1.00000
    364       4.0403      1.00000
    365       4.1444      1.00000
    366       4.1630      1.00000
    367       4.8365      0.00000
    368       4.9874      0.00000
    369       5.0481      0.00000
    370       5.5188      0.00000
    371       5.5326      0.00000
    372       5.5813      0.00000
 spin component 2
 k-point     1 :       0.2300    0.2700    0.2920
  band No.  band energies     occupation
    362       3.7182      1.00000
    363       3.8625      1.00000
    364       3.9033      1.00000
    365       3.9674      1.00000
    366       3.9878      1.00000
    367       4.4381      1.00000
    368       4.8357      0.00000
    369       4.9686      0.00000
    370       5.0434      0.00000
    371       5.4967      0.00000
    372       5.5406      0.00000
    373       5.5724      0.00000
```

The mean potential at the atoms differs from the perfect cell's so that −0.263 eV is added to each, and the perfect cell's highest filled level, 3.460 eV, is taken away. The shares are from VASP's projections on the atoms.

| Spin | Band | Level (eV) | Filling | Atoms spanned | Largest shares |
|---|---|---|---|---|---|
| up | 363 | 0.28 | 1.00 | 2.5 | Rh64 54%, Rh57 34%, Rh60 4% |
| up | 364 | 0.32 | 1.00 | 2.5 | Rh64 54%, Rh57 32%, Rh60 4% |
| up | 365 | 0.42 | 1.00 | 3 | Rh61 44%, Rh60 36%, Rh64 9% |
| up | 366 | 0.44 | 1.00 | 2.4 | Rh61 52%, Rh60 39% |
| up | 367 | 1.11 | 0.00 | 6 | Rh62 28%, Rh63 21%, Rh58 17% |
| down | 363 | 0.14 | 1.00 | 3.3 | Rh64 43%, Rh57 32%, Rh60 11% |
| down | 364 | 0.18 | 1.00 | 3.2 | Rh64 43%, Rh57 33%, Rh60 10% |
| down | 365 | 0.24 | 1.00 | 3.9 | Rh60 32%, Rh61 31%, Rh64 20% |
| down | 366 | 0.26 | 1.00 | 2.4 | Rh60 49%, Rh61 42% |
| down | 367 | 0.71 | 1.00 | 3.7 | Rh61 39%, Rh64 33%, Tl76 7% |
| down | 368 | 1.11 | 0.00 | 6 | Rh62 28%, Rh63 21%, Rh58 16% |

E_defect − E_perfect = −1481.4291 − (−1429.0665) = −52.363 eV.

With the second sampling of k the same atoms gave this.

```
   1 F= -.14814484E+04 E0= -.14814484E+04  d E =-.276208E-13  mag=    -1.0000
```

There the difference is −1481.4484 − (−1429.0803) = −52.368 eV. The error bar is √(0.006² + 0.004²), which is rounded to 0.01 eV.

Against the pure elements, with E_F = 0, E_f = −52.363 − (−52.815) = 0.45 ± 0.01 eV. It becomes 0.45 − (−1.28) = 1.74 eV when Tl-rich and 0.45 − (−1.38) = 1.83 eV when Tl-poor.

Another start, from the atoms of charge −1, ended at nearly the same energy, in 140 min of wall time on 16 CPU cores.

```
1 F= -.14814280E+04 E0= -.14814280E+04  d E =-.134976E-37  mag=     1.0000
```

##### Charge −1

VASP printed this energy after each step of the relaxation, in eV, and then these last iterations.

```
   1 F= -.14757041E+04 E0= -.14757038E+04  d E =-.580740E-03  mag=     2.0000
   1 F= -.14760866E+04 E0= -.14760862E+04  d E =-.147609E+04  mag=     2.0000
   2 F= -.14761763E+04 E0= -.14761763E+04  d E =-.147618E+04  mag=     2.0000
   3 F= -.14764250E+04 E0= -.14764250E+04  d E =-.147642E+04  mag=     2.0000
   4 F= -.14765139E+04 E0= -.14765139E+04  d E =-.147651E+04  mag=     2.0000
   5 F= -.14765885E+04 E0= -.14765885E+04  d E =-.147659E+04  mag=     2.0000
   6 F= -.14765869E+04 E0= -.14765869E+04  d E =-.147659E+04  mag=     2.0000
   7 F= -.14766353E+04 E0= -.14766353E+04  d E =-.147664E+04  mag=     2.0000
   8 F= -.14766663E+04 E0= -.14766663E+04  d E =-.147667E+04  mag=     2.0000
   9 F= -.14766734E+04 E0= -.14766734E+04  d E =-.147667E+04  mag=     2.0000
  10 F= -.14766725E+04 E0= -.14766725E+04  d E =-.147667E+04  mag=     2.0000
  11 F= -.14766877E+04 E0= -.14766877E+04  d E =-.147669E+04  mag=     2.0000
  12 F= -.14766874E+04 E0= -.14766874E+04  d E =-.147669E+04  mag=     2.0000
  13 F= -.14766986E+04 E0= -.14766986E+04  d E =-.147670E+04  mag=     2.0000
  14 F= -.14767016E+04 E0= -.14767016E+04  d E =-.147670E+04  mag=     2.0000
  15 F= -.14767023E+04 E0= -.14767023E+04  d E =-.147670E+04  mag=     2.0000
  16 F= -.14767079E+04 E0= -.14767079E+04  d E =-.147671E+04  mag=     2.0000
  17 F= -.14767111E+04 E0= -.14767111E+04  d E =-.147671E+04  mag=     2.0000
  18 F= -.14766583E+04 E0= -.14766583E+04  d E =-.147666E+04  mag=     2.0000
  19 F= -.14767165E+04 E0= -.14767165E+04  d E =-.147672E+04  mag=     2.0000
  20 F= -.14767165E+04 E0= -.14767165E+04  d E =-.147672E+04  mag=     2.0000
  21 F= -.14767251E+04 E0= -.14767251E+04  d E =-.147673E+04  mag=     2.0000
  22 F= -.14767247E+04 E0= -.14767247E+04  d E =-.147672E+04  mag=     2.0000
  23 F= -.14767249E+04 E0= -.14767249E+04  d E =-.147672E+04  mag=     2.0000
  24 F= -.14767298E+04 E0= -.14767298E+04  d E =-.147673E+04  mag=     2.0000
  25 F= -.14765536E+04 E0= -.14765536E+04  d E =-.147655E+04  mag=     2.0000
  26 F= -.14767313E+04 E0= -.14767313E+04  d E =-.147673E+04  mag=     2.0000
  27 F= -.14766939E+04 E0= -.14766939E+04  d E =-.147669E+04  mag=     2.0000
  28 F= -.14767356E+04 E0= -.14767356E+04  d E =-.147674E+04  mag=     2.0000
  29 F= -.14767387E+04 E0= -.14767387E+04  d E =-.147674E+04  mag=     2.0000
  30 F= -.14767415E+04 E0= -.14767415E+04  d E =-.147674E+04  mag=     2.0000
  31 F= -.14767136E+04 E0= -.14767136E+04  d E =-.147671E+04  mag=     2.0000
  32 F= -.14767457E+04 E0= -.14767457E+04  d E =-.147675E+04  mag=     2.0000
  33 F= -.14767505E+04 E0= -.14767505E+04  d E =-.147675E+04  mag=     2.0000
  34 F= -.14767532E+04 E0= -.14767532E+04  d E =-.147675E+04  mag=     2.0000
  35 F= -.14767613E+04 E0= -.14767613E+04  d E =-.147676E+04  mag=     2.0000
  36 F= -.14767578E+04 E0= -.14767578E+04  d E =-.147676E+04  mag=     2.0000
  37 F= -.14767677E+04 E0= -.14767677E+04  d E =-.147677E+04  mag=     2.0000
  38 F= -.14767628E+04 E0= -.14767628E+04  d E =-.147676E+04  mag=     2.0000
  39 F= -.14767706E+04 E0= -.14767706E+04  d E =-.147677E+04  mag=     2.0000
  40 F= -.14767658E+04 E0= -.14767658E+04  d E =-.147677E+04  mag=     2.0000
  41 F= -.14767758E+04 E0= -.14767758E+04  d E =-.147678E+04  mag=     2.0000
  42 F= -.14767719E+04 E0= -.14767719E+04  d E =-.147677E+04  mag=     2.0000
  43 F= -.14767593E+04 E0= -.14767593E+04  d E =-.147676E+04  mag=     2.0000
  44 F= -.14767791E+04 E0= -.14767791E+04  d E =-.147678E+04  mag=     2.0000
  45 F= -.14767600E+04 E0= -.14767600E+04  d E =-.147676E+04  mag=     2.0000
  46 F= -.14767849E+04 E0= -.14767849E+04  d E =-.147678E+04  mag=     2.0000
  47 F= -.14767822E+04 E0= -.14767822E+04  d E =-.147678E+04  mag=     2.0000
  48 F= -.14767915E+04 E0= -.14767915E+04  d E =-.147679E+04  mag=     2.0000
  49 F= -.14767798E+04 E0= -.14767798E+04  d E =-.147678E+04  mag=     2.0000
  50 F= -.14767947E+04 E0= -.14767947E+04  d E =-.147679E+04  mag=     2.0000
  51 F= -.14767789E+04 E0= -.14767789E+04  d E =-.147678E+04  mag=     2.0000
  52 F= -.14767984E+04 E0= -.14767984E+04  d E =-.147680E+04  mag=     2.0000
  53 F= -.14767994E+04 E0= -.14767994E+04  d E =-.147680E+04  mag=     2.0000
  54 F= -.14767968E+04 E0= -.14767968E+04  d E =-.147680E+04  mag=     2.0000
  55 F= -.14768026E+04 E0= -.14768026E+04  d E =-.147680E+04  mag=     2.0000
  56 F= -.14767218E+04 E0= -.14767218E+04  d E =-.147672E+04  mag=     2.0000
  57 F= -.14768064E+04 E0= -.14768064E+04  d E =-.147681E+04  mag=     2.0000
  58 F= -.14767923E+04 E0= -.14767923E+04  d E =-.147679E+04  mag=     2.0000
  59 F= -.14768105E+04 E0= -.14768105E+04  d E =-.147681E+04  mag=     2.0000
   1 F= -.14768109E+04 E0= -.14768109E+04  d E =-.502005E-14  mag=     2.0000

       N       E                     dE             d eps       ncg     rms          rms(c)
DAV:   1    -0.147681093807E+04   -0.14768E+04   -0.30738E-05   760   0.801E-03    0.129E-02
DAV:   2    -0.147681093853E+04   -0.45565E-06   -0.51051E-06   760   0.450E-03    0.124E-02
DAV:   3    -0.147681093856E+04   -0.37660E-07   -0.19879E-06   760   0.304E-03
   1 F= -.14768109E+04 E0= -.14768109E+04  d E =-.502005E-14  mag=     2.0000

  free  energy   TOTEN  =     -1476.81093856 eV
  energy  without entropy=    -1476.81093856  energy(sigma->0) =    -1476.81093856
```

It has 2 electrons more than the nominal charges would give. It started from PET-MAD's structure, with the bonds round one or two ions bent to hold the extra charge, slightly shaken. In 61 steps F fell by 1.11 eV, E0 ended at −1476.8109 eV, and the largest force ended at 0.076 eV/Å. The cell's moment is 2.00 μB. The relaxation and the second sampling of k took 151 min of wall time on 16 CPU cores.

Its atoms are F 1 to 48, Ga 49 to 56, Rh 57 to 64 and Tl 65 to 81. These are the relaxed atoms nearest to the defect, and any others that moved far or hold much spin, with the moments that VASP found in their spheres.

| Atom | From the defect (Å) | Offset x, y, z (Å) | Moved (Å) | Moment (μB) |
|---|---|---|---|---|
| Tl81 (the defect's) | 0.00 | 0.00 0.00 0.00 |  | 0.00 |
| F34 | 2.65 | 0.92 −1.90 1.60 | 0.22 | 0.00 |
| F44 | 2.67 | −1.01 −0.67 −2.39 | 0.17 | 0.00 |
| F18 | 2.76 | 2.70 −0.47 0.24 | 0.23 | 0.00 |
| F26 | 2.76 | 1.42 0.54 2.31 | 0.22 | 0.00 |
| F47 | 2.85 | 0.07 1.84 −2.17 | 0.18 | 0.00 |
| F33 | 2.85 | −1.67 0.01 2.31 | 0.22 | 0.00 |
| F42 | 3.03 | −2.99 −0.45 0.08 | 0.13 | 0.00 |
| Tl78 | 3.05 | −1.09 2.51 1.35 | 0.76 | 0.00 |
| Tl76 | 3.08 | 0.13 −2.93 −0.93 | 0.37 | 0.01 |
| F40 | 3.17 | 1.65 −0.18 −2.70 | 0.07 | 0.00 |
| Rh64 | 3.36 | 2.48 −1.79 −1.38 | 0.14 | 0.35 |
| Ga49 | 3.41 | 2.48 −1.02 2.10 | 0.24 | 0.00 |
| F32 | 3.47 | 1.58 3.04 0.59 | 0.05 | 0.00 |
| Rh60 | 3.95 | −3.17 −1.86 −1.43 | 0.06 | −0.12 |
| Rh61 | 4.33 | −2.23 −3.71 −0.04 | 0.07 | 0.65 |
| Rh62 | 4.56 | 1.33 1.70 4.02 | 0.12 | 0.57 |
| F20 | 5.12 | 4.84 0.05 −1.68 | 0.94 | 0.01 |
| F28 | 5.13 | −2.71 3.07 3.10 | 0.32 | 0.02 |
| Rh59 | 5.89 | 2.29 −0.16 5.42 | 0.11 | −0.13 |
| Rh58 | 6.18 | −4.35 1.78 4.01 | 0.09 | 0.37 |
| F23 | 6.18 | −5.10 2.18 −2.73 | 0.93 | 0.00 |
| Rh63 | 6.35 | −3.42 −0.11 5.35 | 0.10 | 0.11 |
| F24 | 6.68 | 5.21 −1.30 −3.97 | 0.94 | 0.00 |
| Tl72 | 6.92 | 4.78 0.40 5.00 | 0.33 | 0.00 |
| F19 | 6.96 | −4.74 0.80 −5.03 | 0.99 | 0.01 |

VASP's levels round the last filled one were these, in eV.

```
 spin component 1
 k-point     1 :       0.2300    0.2700    0.2920
  band No.  band energies     occupation
    363       3.9117      1.00000
    364       3.9337      1.00000
    365       3.9705      1.00000
    366       3.9945      1.00000
    367       4.2873      1.00000
    368       4.3896      1.00000
    369       4.9102      0.00000
    370       4.9822      0.00000
    371       5.5336      0.00000
    372       5.5706      0.00000
    373       5.6418      0.00000
    374       5.6674      0.00000
 spin component 2
 k-point     1 :       0.2300    0.2700    0.2920
  band No.  band energies     occupation
    361       3.9856      1.00000
    362       4.0512      1.00000
    363       4.0609      1.00000
    364       4.0858      1.00000
    365       4.1179      1.00000
    366       4.1436      1.00000
    367       4.9584      0.00000
    368       5.1593      0.00000
    369       5.3844      0.00000
    370       5.4130      0.00000
    371       5.7009      0.00000
    372       5.7970      0.00000
```

The mean potential at the atoms differs from the perfect cell's so that −0.293 eV is added to each, and the perfect cell's highest filled level, 3.460 eV, is taken away. The shares are from VASP's projections on the atoms.

| Spin | Band | Level (eV) | Filling | Atoms spanned | Largest shares |
|---|---|---|---|---|---|
| up | 363 | 0.16 | 1.00 | 5.5 | Rh63 25%, Rh60 22%, Rh61 19% |
| up | 364 | 0.18 | 1.00 | 4.7 | Rh60 27%, Rh63 24%, Rh61 23% |
| up | 365 | 0.22 | 1.00 | 4.1 | Rh59 32%, Rh62 27%, Rh63 21% |
| up | 366 | 0.24 | 1.00 | 2.5 | Rh59 49%, Rh62 39% |
| up | 367 | 0.53 | 1.00 | 4.2 | Rh61 37%, Rh64 30%, Tl76 7% |
| up | 368 | 0.64 | 1.00 | 5.6 | Rh62 31%, Rh63 20%, Rh58 17% |
| up | 369 | 1.16 | 0.00 | 7.7 | Rh57 25%, Rh60 21%, Rh59 8% |
| down | 361 | 0.23 | 1.00 | 6.7 | Rh59 22%, Rh63 19%, Rh62 17% |
| down | 362 | 0.30 | 1.00 | 5.2 | Rh63 27%, Rh58 22%, Rh61 21% |
| down | 363 | 0.31 | 1.00 | 5.9 | Rh61 25%, Rh60 21%, Rh63 16% |
| down | 364 | 0.33 | 1.00 | 3.9 | Rh61 39%, Rh60 30%, Rh63 8% |
| down | 365 | 0.37 | 1.00 | 3.5 | Rh62 40%, Rh59 34%, Rh63 6% |
| down | 366 | 0.39 | 1.00 | 4.4 | Rh62 27%, Rh63 25%, Rh59 25% |
| down | 367 | 1.21 | 0.00 | 4 | Rh57 40%, Rh60 27%, Rh61 8% |

VASP's potentials at the atoms were these, in eV.

```
       1 -81.0486       2 -80.8330       3 -80.0200       4 -80.1605       5 -81.1799
       6 -81.1337       7 -79.7863       8 -79.8383       9 -80.1489      10 -80.0594
      11 -80.2492      12 -80.4299      13 -80.9303      14 -80.9507      15 -80.4741
      16 -80.4931      17 -80.6553      18 -80.7926      19 -79.5916      20 -79.6535
      21 -80.2019      22 -80.1449      23 -79.9877      24 -79.8839      25 -80.7326
      26 -80.7405      27 -80.3611      28 -80.5824      29 -81.0421      30 -81.0398
      31 -79.7733      32 -79.7290      33 -80.0579      34 -80.1671      35 -80.3786
      36 -80.2061      37 -80.8861      38 -80.8339      39 -80.5325      40 -80.5443
      41 -80.7546      42 -80.8114      43 -79.9444      44 -79.9608      45 -80.1004
      46 -80.1580      47 -80.1474      48 -80.0160      49 -71.1318      50 -70.8987
      51 -71.2330      52 -70.6713      53 -71.0675      54 -70.7584      55 -71.2001
      56 -70.9349      57 -73.1485      58 -72.9289      59 -72.7990      60 -72.9463
      61 -72.7284      62 -72.7278      63 -72.7059      64 -72.6725      65 -91.1363
      66 -90.9657      67 -90.8041      68 -90.9634      69 -90.8067      70 -90.8372
      71 -91.0030      72 -90.7898      73 -91.0421      74 -90.8648      75 -90.6130
      76 -90.9086      77 -90.7543      78 -91.0046      79 -90.9486      80 -90.6897
      81 -91.1108
```

The point-charge model gives +0.136 eV for the images. Beyond 5.55 Å the 33 far atoms' potentials differ from the model's by −0.374 V, with a scatter of 0.152 V. So E_corr = 0.136 − (−1)(−0.374) = −0.238 eV.

E_defect − E_perfect = −1476.8109 − (−1429.0665) = −47.744 eV.

With the second sampling of k the same atoms gave this.

```
   1 F= -.14768372E+04 E0= -.14768372E+04  d E =-.272712E-12  mag=     2.0000
```

There the difference is −1476.8372 − (−1429.0803) = −47.757 eV. The error bar is √(0.012² + 0.152² + 0.008²), which is rounded to 0.16 eV.

Against the pure elements, with E_F = 0, E_f = −47.744 + (−0.238) − (−52.815) + (−1)(2.542) = 2.29 ± 0.16 eV. It becomes 2.29 − (−1.28) = 3.57 eV when Tl-rich and 2.29 − (−1.38) = 3.67 eV when Tl-poor.

##### Its transition levels

Its lowest states cross where E_F = (0.45 − (−1.24))/1 = 1.69 eV, from +1 to 0 and E_F = (2.29 − (0.45))/1 = 1.84 eV, from 0 to −1.

#### The Tl-on-Ga antisite, on site Ga4

##### Charge +2, started with one Tl oxidised by two

VASP printed this energy after each step of the relaxation, in eV, and then these last iterations.

```
   1 F= -.14728985E+04 E0= -.14728827E+04  d E =-.314079E-01
   1 F= -.14728553E+04 E0= -.14728416E+04  d E =-.147286E+04
   2 F= -.14732304E+04 E0= -.14732150E+04  d E =-.147323E+04
   3 F= -.14729861E+04 E0= -.14729708E+04  d E =-.147299E+04
   4 F= -.14735439E+04 E0= -.14735284E+04  d E =-.147354E+04
   5 F= -.14733931E+04 E0= -.14733785E+04  d E =-.147339E+04
   6 F= -.14735672E+04 E0= -.14735519E+04  d E =-.147357E+04
   7 F= -.14735056E+04 E0= -.14734905E+04  d E =-.147351E+04
   8 F= -.14735692E+04 E0= -.14735540E+04  d E =-.147357E+04
   9 F= -.14734316E+04 E0= -.14734168E+04  d E =-.147343E+04
  10 F= -.14735768E+04 E0= -.14735616E+04  d E =-.147358E+04
  11 F= -.14735164E+04 E0= -.14735013E+04  d E =-.147352E+04
  12 F= -.14730262E+04 E0= -.14730112E+04  d E =-.147303E+04
  13 F= -.14735014E+04 E0= -.14734862E+04  d E =-.147350E+04
  14 F= -.14734750E+04 E0= -.14734600E+04  d E =-.147348E+04
  15 F= -.14728232E+04 E0= -.14728088E+04  d E =-.147282E+04
  16 F= -.14734444E+04 E0= -.14734294E+04  d E =-.147344E+04
  17 F= -.14734622E+04 E0= -.14734471E+04  d E =-.147346E+04
   1 F= -.14734976E+04 E0= -.14734826E+04  d E =-.300135E-01
   1 F= -.14735807E+04 E0= -.14735655E+04  d E =-.304489E-01

       N       E                     dE             d eps       ncg     rms          rms(c)
DAV:   1    -0.147358224117E+04   -0.14736E+04   -0.19098E-02   456   0.164E-01    0.122E+00
DAV:   2    -0.147357955009E+04    0.26911E-02   -0.13936E-02   380   0.873E-02    0.265E-01
DAV:   3    -0.147358068037E+04   -0.11303E-02   -0.81404E-04   384   0.538E-02
   1 F= -.14735807E+04 E0= -.14735655E+04  d E =-.304489E-01

  free  energy   TOTEN  =     -1473.58068037 eV
  energy  without entropy=    -1473.55023151  energy(sigma->0) =    -1473.56545594
```

It started from the atoms of charge 0, with that cation's neighbours drawn in. In 20 steps F fell by 0.68 eV, E0 ended at −1473.5655 eV, and the largest force ended at 0.221 eV/Å. Its electrons are even in number, and this run had no unpaired spins. The relaxation and the second sampling of k took 268 min of wall time on 16 CPU cores.

Its atoms are F 1 to 48, Ga 49 to 55, Rh 56 to 63 and Tl 64 to 80. These are the relaxed atoms nearest to the defect, and any others that moved far.

| Atom | From the defect (Å) | Offset x, y, z (Å) | Moved (Å) |
|---|---|---|---|
| Tl72 (the defect's) | 0.00 | 0.00 0.00 0.00 | 0.01 |
| F48 | 2.14 | −0.07 −1.46 −1.57 | 0.25 |
| F47 | 2.14 | 0.07 1.45 1.57 | 0.26 |
| F40 | 2.15 | 1.88 −0.74 0.74 | 0.25 |
| F39 | 2.16 | −1.88 0.74 −0.75 | 0.27 |
| F43 | 2.22 | 1.19 1.34 −1.31 | 0.30 |
| F44 | 2.23 | −1.21 −1.33 1.32 | 0.31 |
| Tl66 | 3.58 | −2.72 −1.53 −1.74 | 0.12 |
| Tl70 | 3.59 | 2.73 1.52 1.75 | 0.12 |
| Tl79 | 3.74 | −2.96 1.53 1.71 | 0.12 |
| Tl75 | 3.76 | 2.98 −1.52 −1.72 | 0.11 |
| Rh63 | 3.91 | 2.37 −2.38 2.00 | 0.08 |
| Rh62 | 3.92 | −2.37 2.38 −2.02 | 0.10 |
| F16 | 4.02 | −3.90 −0.72 0.69 | 0.02 |

VASP's levels round the last filled one were these, in eV.

```
 k-point     1 :       0.2300    0.2700    0.2920
  band No.  band energies     occupation
    354       3.0892      1.99999
    355       3.1005      1.99979
    356       3.1092      1.99801
    357       3.1327      1.84674
    358       3.1337      1.82685
    359       3.1477      1.28793
    360       3.1522      1.04069
    361       4.2288      0.00000
    362       4.2747      0.00000
    363       4.4064      0.00000
    364       4.5696      0.00000
    365       4.8115      0.00000
```

The mean potential at the atoms differs from the perfect cell's so that −0.034 eV is added to each, and the perfect cell's highest filled level, 3.460 eV, is taken away. The shares are from VASP's projections on the atoms.

| Band | Level (eV) | Filling | Atoms spanned | Largest shares |
|---|---|---|---|---|
| 359 | −0.35 | 0.64 | 9.1 | Rh58 14%, Rh63 13%, Rh61 12% |
| 360 | −0.34 | 0.52 | 8.1 | Rh62 18%, Rh63 16%, Rh57 16% |
| 361 | 0.73 | 0.00 | 14.1 | Rh61 12%, Rh60 11%, Rh56 9% |
| 362 | 0.78 | 0.00 | 11.6 | Rh61 15%, Rh60 15%, Rh62 11% |
| 363 | 0.91 | 0.00 | 15.2 | Rh60 10%, Rh61 10%, Rh63 9% |

The orbital that holds the hole, or part of it, spans 9.1 atoms and lies near the valence band's edge, so the hole has gone to the band. From this start the defect doesn't localise that carrier, so this isn't counted as a charge state of its own. The carrier is taken as free, which leaves out any weaker binding.

##### Charge 0

VASP printed this energy after each step of the relaxation, in eV, and then these last iterations.

```
   1 F= -.14667494E+04 E0= -.14667494E+04  d E =-.203845E-31
   1 F= -.14667346E+04 E0= -.14667346E+04  d E =-.146673E+04
   2 F= -.14668353E+04 E0= -.14668353E+04  d E =-.146684E+04
   3 F= -.14667789E+04 E0= -.14667789E+04  d E =-.146678E+04
   4 F= -.14668530E+04 E0= -.14668530E+04  d E =-.146685E+04
   5 F= -.14668427E+04 E0= -.14668427E+04  d E =-.146684E+04
   6 F= -.14668572E+04 E0= -.14668572E+04  d E =-.146686E+04
   7 F= -.14668546E+04 E0= -.14668546E+04  d E =-.146685E+04
   8 F= -.14668578E+04 E0= -.14668578E+04  d E =-.146686E+04
   9 F= -.14668570E+04 E0= -.14668570E+04  d E =-.146686E+04
  10 F= -.14668583E+04 E0= -.14668583E+04  d E =-.146686E+04
   1 F= -.14668581E+04 E0= -.14668581E+04  d E =-.528777E-14
   1 F= -.14668579E+04 E0= -.14668579E+04  d E =-.172304E-13

       N       E                     dE             d eps       ncg     rms          rms(c)
...
DAV:   3    -0.146688820446E+04    0.75142E-01   -0.17993E-01   792   0.150E+00    0.128E+00
DAV:   4    -0.146685906609E+04    0.29138E-01   -0.17336E-01   808   0.133E+00    0.574E-01
DAV:   5    -0.146685961314E+04   -0.54705E-03   -0.51949E-02   904   0.579E-01    0.395E-01
DAV:   6    -0.146685828834E+04    0.13248E-02   -0.57604E-03   752   0.223E-01    0.236E-01
DAV:   7    -0.146685801419E+04    0.27415E-03   -0.61846E-03   816   0.225E-01    0.112E-01
DAV:   8    -0.146685793563E+04    0.78563E-04   -0.86999E-04   624   0.839E-02
   1 F= -.14668579E+04 E0= -.14668579E+04  d E =-.172304E-13

  free  energy   TOTEN  =     -1466.85793563 eV
  energy  without entropy=    -1466.85793563  energy(sigma->0) =    -1466.85793563
```

At this charge every ion could keep its nominal one. It started from PET-MAD's structure, slightly shaken. In 13 steps F fell by 0.11 eV, E0 ended at −1466.8579 eV, and the largest force ended at 0.060 eV/Å. Its electrons are even in number, and this run had no unpaired spins. The relaxation and the second sampling of k took 22 min of wall time on 16 CPU cores.

Its atoms are F 1 to 48, Ga 49 to 55, Rh 56 to 63 and Tl 64 to 80. These are the relaxed atoms nearest to the defect, and any others that moved far.

| Atom | From the defect (Å) | Offset x, y, z (Å) | Moved (Å) |
|---|---|---|---|
| Tl72 (the defect's) | 0.00 | 0.00 0.00 0.00 | 0.00 |
| F39 | 2.15 | −1.91 0.70 −0.70 | 0.27 |
| F40 | 2.15 | 1.91 −0.70 0.69 | 0.27 |
| F48 | 2.16 | −0.09 −1.48 −1.57 | 0.27 |
| F47 | 2.16 | 0.09 1.48 1.57 | 0.27 |
| F44 | 2.21 | −1.21 −1.28 1.35 | 0.30 |
| F43 | 2.21 | 1.22 1.28 −1.34 | 0.30 |
| Tl66 | 3.58 | −2.74 −1.54 −1.72 | 0.12 |
| Tl70 | 3.59 | 2.74 1.54 1.73 | 0.12 |
| Tl79 | 3.72 | −2.94 1.48 1.74 | 0.08 |
| Tl75 | 3.73 | 2.94 −1.48 −1.74 | 0.08 |
| Rh63 | 3.88 | 2.37 −2.35 1.99 | 0.05 |
| Rh62 | 3.88 | −2.37 2.35 −1.99 | 0.06 |
| F16 | 4.03 | −3.91 −0.71 0.67 | 0.00 |

VASP's levels round the last filled one were these, in eV.

```
 k-point     1 :       0.2300    0.2700    0.2920
  band No.  band energies     occupation
    355       3.5109      2.00000
    356       3.5266      2.00000
    357       3.5442      2.00000
    358       3.5596      2.00000
    359       3.5910      2.00000
    360       3.6142      2.00000
    361       4.4814      0.00000
    362       4.6416      0.00000
    363       4.7287      0.00000
    364       4.9294      0.00000
    365       5.0357      0.00000
    366       5.3011      0.00000
```

The mean potential at the atoms differs from the perfect cell's so that −0.102 eV is added to each, and the perfect cell's highest filled level, 3.460 eV, is taken away. The shares are from VASP's projections on the atoms.

| Band | Level (eV) | Filling | Atoms spanned | Largest shares |
|---|---|---|---|---|
| 360 | 0.05 | 1.00 | 3.8 | Rh62 37%, Rh57 32%, Rh63 12% |
| 361 | 0.92 | 0.00 | 12.2 | Tl72 21%, Rh57 10%, Rh56 10% |

E_defect − E_perfect = −1466.8579 − (−1429.0665) = −37.791 eV.

With the second sampling of k the same atoms gave this.

```
   1 F= -.14668588E+04 E0= -.14668588E+04  d E =-.958206E-35
```

There the difference is −1466.8588 − (−1429.0803) = −37.778 eV. The error bar is √(0.013² + 0.002²), which is rounded to 0.02 eV.

Against the pure elements, with E_F = 0, E_f = −37.791 − (−52.815) + (−11.032) = 3.99 ± 0.02 eV. It becomes 3.99 − (−1.28) + (−4.29) = 0.99 eV when Tl-rich and 3.99 − (−1.38) + (−4.38) = 0.99 eV when Tl-poor.

##### Its transition levels

Only charge 0 counts as a state of its own, so no level is found.

#### The Tl-on-Rh antisite, on site Rh1

##### Charge 0, started with one Tl oxidised by two

VASP printed this energy after each step of the relaxation, in eV, and then these last iterations.

```
   1 F= -.14401379E+04 E0= -.14401281E+04  d E =-.197129E-01
   1 F= -.14501395E+04 E0= -.14501369E+04  d E =-.145014E+04
   2 F= -.14547311E+04 E0= -.14547306E+04  d E =-.145473E+04
   3 F= -.14572875E+04 E0= -.14572875E+04  d E =-.145729E+04
   4 F= -.14582522E+04 E0= -.14582522E+04  d E =-.145825E+04
   5 F= -.14584626E+04 E0= -.14584626E+04  d E =-.145846E+04
   6 F= -.14585830E+04 E0= -.14585830E+04  d E =-.145858E+04
   7 F= -.14585349E+04 E0= -.14585349E+04  d E =-.145853E+04
   8 F= -.14587314E+04 E0= -.14587314E+04  d E =-.145873E+04
   9 F= -.14586396E+04 E0= -.14586396E+04  d E =-.145864E+04
  10 F= -.14587825E+04 E0= -.14587825E+04  d E =-.145878E+04
  11 F= -.14587558E+04 E0= -.14587558E+04  d E =-.145876E+04
  12 F= -.14588060E+04 E0= -.14588060E+04  d E =-.145881E+04
  13 F= -.14588067E+04 E0= -.14588067E+04  d E =-.145881E+04
  14 F= -.14588150E+04 E0= -.14588150E+04  d E =-.145881E+04
  15 F= -.14588096E+04 E0= -.14588096E+04  d E =-.145881E+04
  16 F= -.14588170E+04 E0= -.14588170E+04  d E =-.145882E+04
  17 F= -.14588144E+04 E0= -.14588144E+04  d E =-.145881E+04
  18 F= -.14588186E+04 E0= -.14588186E+04  d E =-.145882E+04
  19 F= -.14588161E+04 E0= -.14588161E+04  d E =-.145882E+04
  20 F= -.14588225E+04 E0= -.14588225E+04  d E =-.145882E+04
  21 F= -.14588169E+04 E0= -.14588169E+04  d E =-.145882E+04
  22 F= -.14588254E+04 E0= -.14588254E+04  d E =-.145883E+04
  23 F= -.14588134E+04 E0= -.14588134E+04  d E =-.145881E+04
  24 F= -.14588252E+04 E0= -.14588252E+04  d E =-.145883E+04
  25 F= -.14583194E+04 E0= -.14583194E+04  d E =-.145832E+04
  26 F= -.14588200E+04 E0= -.14588200E+04  d E =-.145882E+04
  27 F= -.14588090E+04 E0= -.14588090E+04  d E =-.145881E+04
   1 F= -.14588097E+04 E0= -.14588097E+04  d E =-.318269E-13
   1 F= -.14588260E+04 E0= -.14588260E+04  d E =-.162310E-16

       N       E                     dE             d eps       ncg     rms          rms(c)
DAV:   1    -0.145882603499E+04   -0.14588E+04   -0.14309E-04   400   0.293E-02    0.203E-02
DAV:   2    -0.145882603563E+04   -0.64347E-06   -0.29096E-05   400   0.161E-02    0.195E-02
DAV:   3    -0.145882603659E+04   -0.95919E-06   -0.11437E-05   400   0.101E-02
   1 F= -.14588260E+04 E0= -.14588260E+04  d E =-.162310E-16

  free  energy   TOTEN  =     -1458.82603659 eV
  energy  without entropy=    -1458.82603659  energy(sigma->0) =    -1458.82603659
```

It has 2 holes more than the nominal charges would give. It started from the atoms of charge −1, with that cation's neighbours drawn in. In 30 steps F fell by 18.69 eV, E0 ended at −1458.8260 eV, and the largest force ended at 0.077 eV/Å. Its electrons are even in number, and this run had no unpaired spins. The relaxation and the second sampling of k took 78 min of wall time on 16 CPU cores.

Its atoms are F 1 to 48, Ga 49 to 56, Rh 57 to 63 and Tl 64 to 80. These are the relaxed atoms nearest to the defect, and any others that moved far.

| Atom | From the defect (Å) | Offset x, y, z (Å) | Moved (Å) |
|---|---|---|---|
| Tl72 (the defect's) | 0.00 | 0.00 0.00 0.00 | 0.21 |
| F3 | 2.35 | −1.59 −1.23 1.21 | 0.23 |
| F36 | 2.35 | 0.98 −1.78 1.18 | 0.15 |
| F25 | 2.35 | 0.15 1.08 2.08 | 0.38 |
| F29 | 2.42 | −0.21 −1.81 −1.58 | 0.45 |
| Rh60 | 2.53 | −0.89 1.86 −1.47 | 0.16 |
| Tl76 | 2.92 | 2.61 1.05 −0.78 | 0.22 |
| F42 | 3.21 | −0.70 3.12 0.16 | 0.09 |
| F14 | 3.31 | −1.01 0.58 −3.09 | 0.12 |
| F10 | 3.35 | −2.42 1.71 1.55 | 0.08 |
| Ga54 | 3.37 | −0.52 −2.58 2.10 | 0.11 |
| F45 | 3.38 | 1.48 −0.25 −3.02 | 0.22 |
| Ga53 | 3.49 | −0.91 2.66 2.07 | 0.07 |
| Ga55 | 3.55 | −0.11 −1.14 −3.36 | 0.16 |
| F20 | 5.53 | −3.99 3.25 −2.03 | 0.32 |
| F23 | 6.16 | 3.33 −4.70 −2.19 | 0.31 |

These pairs are much closer than any of their kind in the perfect crystal: Tl–Tl at 2.92 Å.

VASP's levels round the last filled one were these, in eV.

```
 k-point     1 :       0.2300    0.2700    0.2920
  band No.  band energies     occupation
    357       3.4330      2.00000
    358       3.5108      2.00000
    359       3.5283      2.00000
    360       3.5705      2.00000
    361       3.5959      2.00000
    362       3.6456      2.00000
    363       4.5758      0.00000
    364       4.6318      0.00000
    365       4.7090      0.00000
    366       4.8394      0.00000
    367       5.3305      0.00000
    368       5.4094      0.00000
```

The mean potential at the atoms differs from the perfect cell's so that −0.080 eV is added to each, and the perfect cell's highest filled level, 3.460 eV, is taken away. The shares are from VASP's projections on the atoms.

| Band | Level (eV) | Filling | Atoms spanned | Largest shares |
|---|---|---|---|---|
| 362 | 0.11 | 1.00 | 2.3 | Rh63 55%, Rh57 37% |
| 363 | 1.04 | 0.00 | 6.4 | Rh60 31%, Rh57 17%, Rh63 13% |

E_defect − E_perfect = −1458.8260 − (−1429.0665) = −29.760 eV.

With the second sampling of k the same atoms gave this.

```
   1 F= -.14588339E+04 E0= -.14588339E+04  d E =-.411083E-16
```

There the difference is −1458.8339 − (−1429.0803) = −29.754 eV. The error bar is √(0.006² + 0.004²), which is rounded to 0.01 eV.

Against the pure elements, with E_F = 0, E_f = −29.760 − (−52.815) + (−23.984) = −0.93 ± 0.01 eV. It becomes −0.93 − (−1.28) + (0.12) = 0.48 eV when Tl-rich and −0.93 − (−1.38) + (0.13) = 0.57 eV when Tl-poor.

Another start ended at nearly the same energy, in 33 min of wall time on 16 CPU cores.

```
1 F= -.14588224E+04 E0= -.14588224E+04  d E =-.132444E-20  mag=    -0.0000
```

##### Charge −1, from the atoms of charge −2

VASP printed this energy after each step of the relaxation, in eV, and then these last iterations.

```
   1 F= -.14543486E+04 E0= -.14543476E+04  d E =-.193760E-02  mag=     0.9994
   1 F= -.14544574E+04 E0= -.14544574E+04  d E =-.145446E+04  mag=     1.0000
   2 F= -.14546240E+04 E0= -.14546240E+04  d E =-.145462E+04  mag=     1.0000
   3 F= -.14545929E+04 E0= -.14545929E+04  d E =-.145459E+04  mag=     1.0000
   4 F= -.14546772E+04 E0= -.14546772E+04  d E =-.145468E+04  mag=     1.0000
   5 F= -.14546707E+04 E0= -.14546707E+04  d E =-.145467E+04  mag=     1.0000
   6 F= -.14547148E+04 E0= -.14547148E+04  d E =-.145471E+04  mag=     1.0000
   7 F= -.14546902E+04 E0= -.14546902E+04  d E =-.145469E+04  mag=     1.0000
   8 F= -.14547284E+04 E0= -.14547284E+04  d E =-.145473E+04  mag=     1.0000
   9 F= -.14547381E+04 E0= -.14547381E+04  d E =-.145474E+04  mag=     1.0000
  10 F= -.14547435E+04 E0= -.14547435E+04  d E =-.145474E+04  mag=     1.0000
  11 F= -.14547504E+04 E0= -.14547504E+04  d E =-.145475E+04  mag=     1.0000
  12 F= -.14547538E+04 E0= -.14547538E+04  d E =-.145475E+04  mag=     1.0000
  13 F= -.14547615E+04 E0= -.14547615E+04  d E =-.145476E+04  mag=     1.0000
  14 F= -.14547659E+04 E0= -.14547659E+04  d E =-.145477E+04  mag=     1.0000
  15 F= -.14547720E+04 E0= -.14547720E+04  d E =-.145477E+04  mag=     1.0000
  16 F= -.14547615E+04 E0= -.14547615E+04  d E =-.145476E+04  mag=     1.0000
  17 F= -.14547721E+04 E0= -.14547721E+04  d E =-.145477E+04  mag=     1.0000
  18 F= -.14547479E+04 E0= -.14547479E+04  d E =-.145475E+04  mag=     1.0000
  19 F= -.14547777E+04 E0= -.14547777E+04  d E =-.145478E+04  mag=     1.0000
  20 F= -.14547715E+04 E0= -.14547715E+04  d E =-.145477E+04  mag=     1.0000
  21 F= -.14547828E+04 E0= -.14547828E+04  d E =-.145478E+04  mag=     1.0000
  22 F= -.14547690E+04 E0= -.14547690E+04  d E =-.145477E+04  mag=     1.0000
  23 F= -.14547856E+04 E0= -.14547856E+04  d E =-.145479E+04  mag=     1.0000
  24 F= -.14547837E+04 E0= -.14547837E+04  d E =-.145478E+04  mag=     1.0000
  25 F= -.14547814E+04 E0= -.14547814E+04  d E =-.145478E+04  mag=     1.0000
  26 F= -.14547818E+04 E0= -.14547818E+04  d E =-.145478E+04  mag=     1.0000
  27 F= -.14547851E+04 E0= -.14547851E+04  d E =-.145479E+04  mag=     1.0000
  28 F= -.14547857E+04 E0= -.14547857E+04  d E =-.145479E+04  mag=     1.0000
   1 F= -.14547861E+04 E0= -.14547861E+04  d E =-.301167E-21  mag=     1.0000

       N       E                     dE             d eps       ncg     rms          rms(c)
DAV:   1    -0.145478606183E+04   -0.14548E+04   -0.16007E-05   800   0.683E-03    0.800E-03
DAV:   2    -0.145478606193E+04   -0.10255E-06   -0.30676E-06   800   0.417E-03    0.757E-03
DAV:   3    -0.145478606203E+04   -0.96072E-07   -0.13960E-06   800   0.252E-03
   1 F= -.14547861E+04 E0= -.14547861E+04  d E =-.301167E-21  mag=     1.0000

  free  energy   TOTEN  =     -1454.78606203 eV
  energy  without entropy=    -1454.78606203  energy(sigma->0) =    -1454.78606203
```

It has 1 hole more than the nominal charges would give. It started from an earlier relaxed structure of charge −2, whose atoms had ended in other places. In 30 steps F fell by 0.44 eV, E0 ended at −1454.7861 eV, and the largest force ended at 0.133 eV/Å. The cell's moment is 1.00 μB. The relaxation and the second sampling of k took 86 min of wall time on 16 CPU cores.

Its atoms are F 1 to 48, Ga 49 to 56, Rh 57 to 63 and Tl 64 to 80. These are the relaxed atoms nearest to the defect, and any others that moved far or hold much spin, with the moments that VASP found in their spheres.

| Atom | From the defect (Å) | Offset x, y, z (Å) | Moved (Å) | Moment (μB) |
|---|---|---|---|---|
| Tl72 (the defect's) | 0.00 | 0.00 0.00 0.00 | 0.30 | 0.10 |
| F36 | 2.41 | 0.74 −2.06 1.02 | 0.40 | 0.03 |
| F3 | 2.42 | −1.87 −1.19 0.98 | 0.36 | 0.00 |
| F25 | 2.43 | −0.25 1.16 2.12 | 0.72 | 0.01 |
| F29 | 2.54 | −0.53 −1.67 −1.83 | 0.53 | 0.00 |
| Rh60 | 2.63 | −0.89 1.94 −1.54 | 0.21 | 0.84 |
| Tl76 | 3.16 | 1.86 2.03 −1.56 | 0.92 | 0.01 |
| Ga54 | 3.30 | −0.88 −2.56 1.88 | 0.30 | 0.00 |
| F42 | 3.35 | −0.81 3.25 0.14 | 0.28 | 0.01 |
| F45 | 3.52 | 1.34 −0.27 −3.24 | 0.37 | 0.00 |
| Tl64 | 3.55 | 2.58 −1.97 −1.46 | 0.16 | 0.01 |
| F14 | 3.59 | −1.01 0.81 −3.34 | 0.17 | 0.01 |
| Tl77 | 3.59 | 2.10 0.22 2.91 | 0.34 | 0.00 |
| Ga53 | 3.61 | −1.19 2.78 1.96 | 0.23 | 0.00 |
| F31 | 3.64 | −0.49 −1.42 3.32 | 0.30 | 0.00 |
| F32 | 3.95 | −1.28 −3.71 0.44 | 0.32 | 0.00 |
| F46 | 4.67 | −2.12 −1.45 −3.90 | 0.36 | 0.00 |
| F17 | 4.82 | −1.64 2.44 3.82 | 0.35 | 0.00 |
| F44 | 5.17 | 1.64 4.51 −1.91 | 1.48 | 0.00 |
| Rh63 | 5.19 | 4.47 2.05 −1.65 | 0.03 | 0.22 |
| F48 | 5.37 | 1.87 2.82 −4.16 | 0.88 | 0.00 |
| Rh57 | 5.43 | 5.42 0.19 −0.26 | 0.06 | −0.29 |
| F47 | 5.57 | −2.04 −4.02 −3.28 | 1.37 | 0.00 |
| F43 | 6.00 | 1.97 1.95 5.32 | 0.90 | 0.00 |
| Tl75 | 7.04 | 4.13 −0.23 5.70 | 0.36 | 0.00 |

VASP's levels round the last filled one were these, in eV.

```
 spin component 1
 k-point     1 :       0.2300    0.2700    0.2920
  band No.  band energies     occupation
    358       3.4727      1.00000
    359       3.4831      1.00000
    360       3.5807      1.00000
    361       3.6846      1.00000
    362       3.8874      1.00000
    363       3.9321      1.00000
    364       4.5836      0.00000
    365       4.7463      0.00000
    366       4.8186      0.00000
    367       5.3553      0.00000
    368       5.4329      0.00000
    369       5.5626      0.00000
 spin component 2
 k-point     1 :       0.2300    0.2700    0.2920
  band No.  band energies     occupation
    357       3.4703      1.00000
    358       3.4837      1.00000
    359       3.5804      1.00000
    360       3.6823      1.00000
    361       3.8839      1.00000
    362       3.9024      1.00000
    363       4.5791      0.00000
    364       4.7657      0.00000
    365       4.8216      0.00000
    366       5.1155      0.00000
    367       5.3619      0.00000
    368       5.4333      0.00000
```

The mean potential at the atoms differs from the perfect cell's so that −0.116 eV is added to each, and the perfect cell's highest filled level, 3.460 eV, is taken away. The shares are from VASP's projections on the atoms.

| Spin | Band | Level (eV) | Filling | Atoms spanned | Largest shares |
|---|---|---|---|---|---|
| up | 361 | 0.11 | 1.00 | 3.5 | Rh63 47%, Rh57 22%, Rh60 8% |
| up | 362 | 0.31 | 1.00 | 2.3 | Rh63 48%, Rh57 45% |
| up | 363 | 0.36 | 1.00 | 2.7 | Rh63 49%, Rh57 35%, Rh60 6% |
| up | 364 | 1.01 | 0.00 | 5.1 | Rh58 34%, Rh59 23%, Rh61 13% |
| down | 360 | 0.11 | 1.00 | 4 | Rh63 36%, Rh57 31%, Rh60 11% |
| down | 361 | 0.31 | 1.00 | 2.2 | Rh63 56%, Rh57 38% |
| down | 362 | 0.33 | 1.00 | 2.3 | Rh63 56%, Rh57 35% |
| down | 363 | 1.00 | 0.00 | 5.2 | Rh58 34%, Rh59 22%, Rh61 13% |

But the nominal charges don't describe this state. The highest filled orbital is led by Rh63, where an electron's potential energy has changed by +0.6 eV, so that ion has been reduced.

VASP's potentials at the atoms were these, in eV.

```
       1 -80.9732       2 -81.0781       3 -80.4143       4 -80.5848       5 -81.3370
       6 -81.4348       7 -79.9431       8 -79.9463       9 -80.1305      10 -80.1463
      11 -80.3272      12 -80.3004      13 -81.0131      14 -80.7556      15 -80.6578
      16 -80.5743      17 -80.9258      18 -80.7735      19 -80.1881      20 -79.9778
      21 -80.3632      22 -80.2848      23 -80.1891      24 -80.2164      25 -80.2818
      26 -81.0688      27 -80.1644      28 -80.4998      29 -80.7270      30 -81.3525
      31 -79.9442      32 -79.8748      33 -80.2785      34 -80.1075      35 -80.4456
      36 -80.3881      37 -81.2184      38 -81.0788      39 -80.8445      40 -80.6715
      41 -80.8535      42 -80.6095      43 -80.1729      44 -80.0786      45 -80.2663
      46 -80.2615      47 -80.1429      48 -80.3139      49 -71.2053      50 -70.9319
      51 -71.4498      52 -71.0284      53 -71.1373      54 -71.0017      55 -71.3443
      56 -71.0756      57 -73.0263      58 -73.6287      59 -73.3296      60 -73.1171
      61 -73.6088      62 -73.3840      63 -72.7296      64 -91.1382      65 -91.1950
      66 -91.0642      67 -90.9793      68 -90.9928      69 -90.9298      70 -90.8434
      71 -91.2790      72 -91.2426      73 -91.1952      74 -91.2971      75 -91.0425
      76 -90.9793      77 -91.1173      78 -90.9727      79 -91.0442      80 -91.2067
```

The point-charge model gives +0.136 eV for the images. Beyond 5.55 Å the 37 far atoms' potentials differ from the model's by −0.088 V, with a scatter of 0.077 V. So E_corr = 0.136 − (−1)(−0.088) = +0.048 eV.

E_defect − E_perfect = −1454.7861 − (−1429.0665) = −25.720 eV.

With the second sampling of k the same atoms gave this.

```
   1 F= -.14547871E+04 E0= -.14547871E+04  d E =-.103061E-16  mag=     1.0000
```

There the difference is −1454.7871 − (−1429.0803) = −25.707 eV. The error bar is √(0.013² + 0.077² + 0.006²), which is rounded to 0.08 eV.

Against the pure elements, with E_F = 0, E_f = −25.720 + (0.048) − (−52.815) + (−23.984) + (−1)(2.542) = 0.62 ± 0.08 eV. It becomes 0.62 − (−1.28) + (0.12) = 2.02 eV when Tl-rich and 0.62 − (−1.38) + (0.13) = 2.12 eV when Tl-poor.

##### Charge −1, another start, from the atoms of charge 0

VASP printed this energy after each step of the relaxation, in eV, and then these last iterations.

```
   1 F= -.14542022E+04 E0= -.14542006E+04  d E =-.321692E-02  mag=     1.0000
   1 F= -.14543399E+04 E0= -.14543393E+04  d E =-.145434E+04  mag=     1.0000
   2 F= -.14542453E+04 E0= -.14542453E+04  d E =-.145425E+04  mag=     1.0000
   3 F= -.14544765E+04 E0= -.14544765E+04  d E =-.145448E+04  mag=     1.0000
   4 F= -.14543134E+04 E0= -.14543134E+04  d E =-.145431E+04  mag=     1.0000
   5 F= -.14545251E+04 E0= -.14545251E+04  d E =-.145453E+04  mag=     1.0000
   6 F= -.14545381E+04 E0= -.14545381E+04  d E =-.145454E+04  mag=     1.0000
   7 F= -.14545567E+04 E0= -.14545567E+04  d E =-.145456E+04  mag=     1.0000
   8 F= -.14545586E+04 E0= -.14545586E+04  d E =-.145456E+04  mag=     1.0000
   9 F= -.14545725E+04 E0= -.14545725E+04  d E =-.145457E+04  mag=     1.0000
  10 F= -.14545746E+04 E0= -.14545746E+04  d E =-.145457E+04  mag=     1.0000
  11 F= -.14545794E+04 E0= -.14545794E+04  d E =-.145458E+04  mag=     1.0000
  12 F= -.14545824E+04 E0= -.14545824E+04  d E =-.145458E+04  mag=     1.0000
  13 F= -.14545856E+04 E0= -.14545856E+04  d E =-.145459E+04  mag=     1.0000
  14 F= -.14545764E+04 E0= -.14545764E+04  d E =-.145458E+04  mag=     1.0000
  15 F= -.14545896E+04 E0= -.14545896E+04  d E =-.145459E+04  mag=     1.0000
  16 F= -.14545614E+04 E0= -.14545614E+04  d E =-.145456E+04  mag=     1.0000
  17 F= -.14545953E+04 E0= -.14545953E+04  d E =-.145460E+04  mag=     1.0000
  18 F= -.14545950E+04 E0= -.14545950E+04  d E =-.145460E+04  mag=     1.0000
  19 F= -.14545984E+04 E0= -.14545984E+04  d E =-.145460E+04  mag=     1.0000
  20 F= -.14545575E+04 E0= -.14545575E+04  d E =-.145456E+04  mag=     1.0000
  21 F= -.14546013E+04 E0= -.14546013E+04  d E =-.145460E+04  mag=     1.0000
  22 F= -.14545974E+04 E0= -.14545974E+04  d E =-.145460E+04  mag=     1.0000
  23 F= -.14546086E+04 E0= -.14546086E+04  d E =-.145461E+04  mag=     1.0000
  24 F= -.14546011E+04 E0= -.14546011E+04  d E =-.145460E+04  mag=     1.0000
  25 F= -.14546131E+04 E0= -.14546131E+04  d E =-.145461E+04  mag=     1.0000
  26 F= -.14546109E+04 E0= -.14546109E+04  d E =-.145461E+04  mag=     1.0000
  27 F= -.14546160E+04 E0= -.14546160E+04  d E =-.145462E+04  mag=     1.0000
  28 F= -.14546169E+04 E0= -.14546169E+04  d E =-.145462E+04  mag=     1.0000
  29 F= -.14546204E+04 E0= -.14546204E+04  d E =-.145462E+04  mag=     1.0000
  30 F= -.14546155E+04 E0= -.14546155E+04  d E =-.145462E+04  mag=     1.0000
  31 F= -.14546222E+04 E0= -.14546222E+04  d E =-.145462E+04  mag=     1.0000
  32 F= -.14546090E+04 E0= -.14546090E+04  d E =-.145461E+04  mag=     1.0000
  33 F= -.14546230E+04 E0= -.14546230E+04  d E =-.145462E+04  mag=     1.0000
  34 F= -.14546161E+04 E0= -.14546161E+04  d E =-.145462E+04  mag=     1.0000
  35 F= -.14546254E+04 E0= -.14546254E+04  d E =-.145463E+04  mag=     1.0000
  36 F= -.14545671E+04 E0= -.14545671E+04  d E =-.145457E+04  mag=     1.0000
   1 F= -.14546262E+04 E0= -.14546262E+04  d E =-.172564E-34  mag=     1.0000

       N       E                     dE             d eps       ncg     rms          rms(c)
DAV:   1    -0.145462624680E+04   -0.14546E+04   -0.42880E-04   824   0.400E-02    0.693E-02
DAV:   2    -0.145462624587E+04    0.92768E-06   -0.67900E-05   800   0.188E-02    0.619E-02
DAV:   3    -0.145462624318E+04    0.26921E-05   -0.23452E-05   800   0.116E-02
   1 F= -.14546262E+04 E0= -.14546262E+04  d E =-.172564E-34  mag=     1.0000

  free  energy   TOTEN  =     -1454.62624318 eV
  energy  without entropy=    -1454.62624318  energy(sigma->0) =    -1454.62624318
```

It has 1 hole more than the nominal charges would give. It started from an earlier relaxed structure of charge 0, whose atoms had ended in other places. In 38 steps F fell by 0.42 eV, E0 ended at −1454.6262 eV, and the largest force ended at 0.046 eV/Å. The cell's moment is 1.00 μB. The relaxation and the second sampling of k took 68 min of wall time on 16 CPU cores.

Its atoms are F 1 to 48, Ga 49 to 56, Rh 57 to 63 and Tl 64 to 80. These are the relaxed atoms nearest to the defect, and any others that moved far or hold much spin, with the moments that VASP found in their spheres.

| Atom | From the defect (Å) | Offset x, y, z (Å) | Moved (Å) | Moment (μB) |
|---|---|---|---|---|
| Tl72 (the defect's) | 0.00 | 0.00 0.00 0.00 | 0.54 | 0.05 |
| F3 | 2.36 | −1.40 −1.27 1.41 | 0.49 | 0.01 |
| F25 | 2.41 | 0.60 1.20 2.00 | 0.33 | 0.00 |
| F36 | 2.47 | 1.25 −1.75 1.23 | 0.21 | 0.01 |
| F29 | 2.49 | 0.17 −1.86 −1.65 | 0.51 | 0.00 |
| Rh60 | 2.57 | −0.54 1.98 −1.55 | 0.23 | 1.20 |
| F10 | 3.02 | −2.00 1.71 1.49 | 0.15 | 0.00 |
| Tl76 | 3.16 | 2.76 1.25 −0.89 | 0.16 | 0.01 |
| Ga54 | 3.36 | −0.21 −2.58 2.15 | 0.19 | 0.00 |
| F14 | 3.38 | −0.70 0.50 −3.27 | 0.27 | 0.02 |
| F42 | 3.38 | −0.31 3.36 0.23 | 0.18 | 0.03 |
| Ga53 | 3.43 | −0.53 2.73 2.02 | 0.04 | 0.00 |
| Tl67 | 3.49 | −3.05 1.35 −1.05 | 0.40 | −0.03 |
| Tl73 | 3.58 | −2.50 −2.23 −1.28 | 0.15 | 0.00 |
| F16 | 4.76 | −0.98 3.76 −2.75 | 0.33 | 0.02 |
| Rh57 | 5.04 | −5.04 −0.05 0.00 | 0.04 | −0.39 |
| F20 | 5.41 | −3.49 3.73 −1.77 | 0.88 | −0.01 |
| F24 | 5.81 | −2.86 2.70 −4.27 | 0.47 | 0.00 |
| F23 | 6.30 | 3.81 −4.36 −2.47 | 0.73 | 0.00 |
| F19 | 6.87 | −2.87 2.16 5.86 | 0.42 | 0.00 |

VASP's levels round the last filled one were these, in eV.

```
 spin component 1
 k-point     1 :       0.2300    0.2700    0.2920
  band No.  band energies     occupation
    358       3.5208      1.00000
    359       3.5537      1.00000
    360       3.6042      1.00000
    361       3.8190      1.00000
    362       3.8836      1.00000
    363       4.0085      1.00000
    364       4.6486      0.00000
    365       4.7081      0.00000
    366       4.8604      0.00000
    367       5.4050      0.00000
    368       5.5069      0.00000
    369       5.6208      0.00000
 spin component 2
 k-point     1 :       0.2300    0.2700    0.2920
  band No.  band energies     occupation
    357       3.5208      1.00000
    358       3.5536      1.00000
    359       3.6040      1.00000
    360       3.7123      1.00000
    361       3.8094      1.00000
    362       3.8450      1.00000
    363       4.6533      0.00000
    364       4.8302      0.00000
    365       4.8903      0.00000
    366       5.4022      0.00000
    367       5.4852      0.00000
    368       5.5474      0.00000
```

The mean potential at the atoms differs from the perfect cell's so that −0.117 eV is added to each, and the perfect cell's highest filled level, 3.460 eV, is taken away. The shares are from VASP's projections on the atoms.

| Spin | Band | Level (eV) | Filling | Atoms spanned | Largest shares |
|---|---|---|---|---|---|
| up | 361 | 0.24 | 1.00 | 4.2 | Rh63 38%, Rh60 25%, Rh57 18% |
| up | 362 | 0.31 | 1.00 | 2.3 | Rh63 52%, Rh57 41% |
| up | 363 | 0.43 | 1.00 | 3.4 | Rh63 46%, Rh57 26%, Rh60 11% |
| up | 364 | 1.07 | 0.00 | 6.3 | Rh61 28%, Rh62 21%, Rh58 14% |
| down | 360 | 0.13 | 1.00 | 3.7 | Rh63 44%, Rh60 23%, Rh57 14% |
| down | 361 | 0.23 | 1.00 | 2.2 | Rh63 58%, Rh57 35% |
| down | 362 | 0.27 | 1.00 | 2.1 | Rh63 61%, Rh57 33% |
| down | 363 | 1.08 | 0.00 | 5.4 | Rh61 31%, Rh62 23%, Rh58 16% |

VASP's potentials at the atoms were these, in eV.

```
       1 -81.1733       2 -81.0802       3 -80.5117       4 -80.5727       5 -81.3777
       6 -81.4031       7 -79.9605       8 -79.9677       9 -80.3327      10 -80.1778
      11 -80.3497      12 -80.2249      13 -81.0063      14 -80.5470      15 -80.8104
      16 -80.9104      17 -80.8154      18 -80.8127      19 -80.1241      20 -79.9265
      21 -80.4452      22 -80.3366      23 -80.1140      24 -80.1109      25 -80.2898
      26 -81.1229      27 -80.3392      28 -80.4753      29 -80.6375      30 -81.3211
      31 -80.0675      32 -79.9250      33 -80.2477      34 -80.2714      35 -80.4996
      36 -80.4468      37 -81.2027      38 -81.1162      39 -80.7144      40 -80.7130
      41 -80.9456      42 -80.2693      43 -80.1707      44 -80.0431      45 -80.2297
      46 -80.2502      47 -80.1846      48 -80.1977      49 -71.2845      50 -70.9319
      51 -71.4763      52 -70.9817      53 -71.1023      54 -71.0529      55 -71.2667
      56 -71.0689      57 -73.1597      58 -73.5199      59 -73.3039      60 -72.7704
      61 -73.5427      62 -73.3652      63 -72.6399      64 -91.1268      65 -91.1714
      66 -91.0663      67 -91.0982      68 -91.0584      69 -91.0503      70 -90.8677
      71 -91.1933      72 -91.1891      73 -91.2519      74 -91.1435      75 -91.0084
      76 -90.9749      77 -90.9773      78 -91.0000      79 -90.9746      80 -91.1579
```

The point-charge model gives +0.136 eV for the images. Beyond 5.55 Å the 40 far atoms' potentials differ from the model's by −0.113 V, with a scatter of 0.128 V. So E_corr = 0.136 − (−1)(−0.113) = +0.023 eV.

E_defect − E_perfect = −1454.6262 − (−1429.0665) = −25.560 eV.

With the second sampling of k the same atoms gave this.

```
   1 F= -.14546220E+04 E0= -.14546220E+04  d E =-.683408E-26  mag=     1.0000
```

There the difference is −1454.6220 − (−1429.0803) = −25.542 eV. The error bar is √(0.018² + 0.128² + 0.004²), which is rounded to 0.13 eV.

Against the pure elements, with E_F = 0, E_f = −25.560 + (0.023) − (−52.815) + (−23.984) + (−1)(2.542) = 0.75 ± 0.13 eV. It becomes 0.75 − (−1.28) + (0.12) = 2.16 eV when Tl-rich and 0.75 − (−1.38) + (0.13) = 2.25 eV when Tl-poor. The first start shown for this charge has a formation energy lower by 0.135 eV, and that one counts.

##### Charge −1, another start

VASP printed this energy after each step of the relaxation, in eV, and then these last iterations.

```
   1 F= -.14515836E+04 E0= -.14515825E+04  d E =-.219575E-02  mag=     1.0000
   1 F= -.14534161E+04 E0= -.14534145E+04  d E =-.145342E+04  mag=     1.0000
   2 F= -.14537856E+04 E0= -.14537826E+04  d E =-.145379E+04  mag=     1.0000
   3 F= -.14540525E+04 E0= -.14540498E+04  d E =-.145405E+04  mag=     1.0000
   4 F= -.14536666E+04 E0= -.14536666E+04  d E =-.145367E+04  mag=     1.0000
   5 F= -.14541491E+04 E0= -.14541489E+04  d E =-.145415E+04  mag=     1.0000
   6 F= -.14541296E+04 E0= -.14541296E+04  d E =-.145413E+04  mag=     1.0000
   7 F= -.14542243E+04 E0= -.14542243E+04  d E =-.145422E+04  mag=     1.0000
   8 F= -.14542130E+04 E0= -.14542130E+04  d E =-.145421E+04  mag=     1.0000
   9 F= -.14542608E+04 E0= -.14542608E+04  d E =-.145426E+04  mag=     1.0000
  10 F= -.14542645E+04 E0= -.14542645E+04  d E =-.145426E+04  mag=     1.0000
  11 F= -.14542774E+04 E0= -.14542774E+04  d E =-.145428E+04  mag=     1.0000
  12 F= -.14542805E+04 E0= -.14542805E+04  d E =-.145428E+04  mag=     1.0000
  13 F= -.14542860E+04 E0= -.14542860E+04  d E =-.145429E+04  mag=     1.0000
  14 F= -.14542911E+04 E0= -.14542911E+04  d E =-.145429E+04  mag=     1.0000
  15 F= -.14542951E+04 E0= -.14542951E+04  d E =-.145430E+04  mag=     1.0000
  16 F= -.14542924E+04 E0= -.14542924E+04  d E =-.145429E+04  mag=     1.0000
  17 F= -.14542913E+04 E0= -.14542913E+04  d E =-.145429E+04  mag=     1.0000
  18 F= -.14543038E+04 E0= -.14543038E+04  d E =-.145430E+04  mag=     1.0000
  19 F= -.14543016E+04 E0= -.14543016E+04  d E =-.145430E+04  mag=     1.0000
  20 F= -.14543131E+04 E0= -.14543131E+04  d E =-.145431E+04  mag=     1.0000
  21 F= -.14543062E+04 E0= -.14543062E+04  d E =-.145431E+04  mag=     1.0000
  22 F= -.14543147E+04 E0= -.14543147E+04  d E =-.145431E+04  mag=     1.0000
  23 F= -.14542522E+04 E0= -.14542522E+04  d E =-.145425E+04  mag=     1.0000
  24 F= -.14543184E+04 E0= -.14543184E+04  d E =-.145432E+04  mag=     1.0000
  25 F= -.14543173E+04 E0= -.14543173E+04  d E =-.145432E+04  mag=     1.0000
  26 F= -.14543158E+04 E0= -.14543158E+04  d E =-.145432E+04  mag=     1.0000
  27 F= -.14543221E+04 E0= -.14543221E+04  d E =-.145432E+04  mag=     1.0000
  28 F= -.14543237E+04 E0= -.14543237E+04  d E =-.145432E+04  mag=     1.0000
  29 F= -.14543093E+04 E0= -.14543093E+04  d E =-.145431E+04  mag=     1.0000
  30 F= -.14543256E+04 E0= -.14543256E+04  d E =-.145433E+04  mag=     1.0000
  31 F= -.14542901E+04 E0= -.14542901E+04  d E =-.145429E+04  mag=     1.0000
  32 F= -.14543276E+04 E0= -.14543276E+04  d E =-.145433E+04  mag=     1.0000
  33 F= -.14543271E+04 E0= -.14543271E+04  d E =-.145433E+04  mag=     1.0000
  34 F= -.14541608E+04 E0= -.14541608E+04  d E =-.145416E+04  mag=     1.0000
   1 F= -.14543283E+04 E0= -.14543283E+04  d E =-.412813E-12  mag=     1.0000

       N       E                     dE             d eps       ncg     rms          rms(c)
DAV:   1    -0.145432828563E+04   -0.14543E+04   -0.61583E-04   848   0.511E-02    0.604E-02
DAV:   2    -0.145432829729E+04   -0.11663E-04   -0.11027E-04   800   0.308E-02    0.570E-02
DAV:   3    -0.145432829941E+04   -0.21124E-05   -0.44986E-05   800   0.182E-02
   1 F= -.14543283E+04 E0= -.14543283E+04  d E =-.412813E-12  mag=     1.0000

  free  energy   TOTEN  =     -1454.32829941 eV
  energy  without entropy=    -1454.32829941  energy(sigma->0) =    -1454.32829941
```

It has 1 hole more than the nominal charges would give. It started from the perfect crystal's positions, with the bonds round one or two ions bent to hold the extra charge, slightly shaken. In 36 steps F fell by 2.74 eV, E0 ended at −1454.3283 eV, and the largest force ended at 0.052 eV/Å. The cell's moment is 1.00 μB. The relaxation and the second sampling of k took 129 min of wall time on 16 CPU cores.

Its atoms are F 1 to 48, Ga 49 to 56, Rh 57 to 63 and Tl 64 to 80. These are the relaxed atoms nearest to the defect, and any others that moved far or hold much spin, with the moments that VASP found in their spheres.

| Atom | From the defect (Å) | Offset x, y, z (Å) | Moved (Å) | Moment (μB) |
|---|---|---|---|---|
| Tl72 (the defect's) | 0.00 | 0.00 0.00 0.00 | 0.20 | 0.00 |
| F36 | 2.33 | 0.96 −1.76 1.18 | 0.22 | 0.00 |
| F25 | 2.35 | 0.07 1.04 2.11 | 0.37 | 0.00 |
| F3 | 2.37 | −1.61 −1.24 1.23 | 0.16 | 0.00 |
| F29 | 2.41 | −0.23 −1.83 −1.55 | 0.38 | 0.00 |
| Rh60 | 2.53 | −0.93 1.85 −1.44 | 0.19 | 0.00 |
| Tl76 | 2.89 | 2.64 0.93 −0.71 | 0.33 | 0.00 |
| F42 | 3.20 | −0.77 3.10 0.19 | 0.08 | 0.00 |
| F14 | 3.28 | −1.03 0.57 −3.06 | 0.09 | 0.00 |
| F45 | 3.30 | 1.47 −0.28 −2.94 | 0.22 | 0.00 |
| Ga54 | 3.37 | −0.53 −2.58 2.10 | 0.09 | 0.00 |
| F10 | 3.39 | −2.50 1.68 1.56 | 0.06 | 0.00 |
| Ga53 | 3.50 | −0.99 2.61 2.11 | 0.09 | 0.00 |
| Ga55 | 3.52 | −0.13 −1.15 −3.32 | 0.09 | 0.00 |
| F20 | 5.53 | −4.05 3.27 −1.86 | 0.48 | 0.00 |
| F24 | 6.02 | −3.34 2.50 −4.34 | 0.42 | 0.00 |
| F23 | 6.18 | 3.27 −4.71 −2.31 | 0.45 | 0.00 |
| Rh62 | 6.59 | −1.10 3.48 5.49 | 0.10 | 0.28 |
| Rh61 | 6.61 | −1.29 −5.06 4.05 | 0.03 | 0.69 |
| Rh59 | 6.70 | 0.75 −3.98 −5.34 | 0.04 | −0.14 |
| Rh58 | 7.00 | −2.02 5.34 4.05 | 0.05 | 0.12 |
| F19 | 7.09 | −3.35 1.93 5.95 | 0.48 | 0.01 |

These pairs are much closer than any of their kind in the perfect crystal: Tl–Tl at 2.89 Å.

VASP's levels round the last filled one were these, in eV.

```
 spin component 1
 k-point     1 :       0.2300    0.2700    0.2920
  band No.  band energies     occupation
    358       3.5956      1.00000
    359       3.7589      1.00000
    360       3.8005      1.00000
    361       3.8617      1.00000
    362       3.8765      1.00000
    363       4.3304      1.00000
    364       4.5719      0.00000
    365       4.7050      0.00000
    366       4.8615      0.00000
    367       5.3616      0.00000
    368       5.4899      0.00000
    369       5.5239      0.00000
 spin component 2
 k-point     1 :       0.2300    0.2700    0.2920
  band No.  band energies     occupation
    357       3.5338      1.00000
    358       3.5982      1.00000
    359       3.9000      1.00000
    360       3.9337      1.00000
    361       4.0079      1.00000
    362       4.0333      1.00000
    363       4.5776      0.00000
    364       4.7080      0.00000
    365       4.9443      0.00000
    366       5.3670      0.00000
    367       5.4226      0.00000
    368       5.6665      0.00000
```

The mean potential at the atoms differs from the perfect cell's so that −0.111 eV is added to each, and the perfect cell's highest filled level, 3.460 eV, is taken away. The shares are from VASP's projections on the atoms.

| Spin | Band | Level (eV) | Filling | Atoms spanned | Largest shares |
|---|---|---|---|---|---|
| up | 359 | 0.19 | 1.00 | 2.9 | Rh59 46%, Rh61 36%, Rh62 8% |
| up | 360 | 0.23 | 1.00 | 2.3 | Rh62 54%, Rh58 37% |
| up | 361 | 0.29 | 1.00 | 3 | Rh59 43%, Rh61 36%, Rh62 9% |
| up | 362 | 0.31 | 1.00 | 3.4 | Rh62 43%, Rh58 26%, Rh61 13% |
| up | 363 | 0.76 | 1.00 | 4.1 | Rh61 38%, Rh62 29%, Rh58 9% |
| up | 364 | 1.00 | 0.00 | 5.3 | Rh60 34%, Rh57 22%, Rh63 13% |
| down | 359 | 0.33 | 1.00 | 4.2 | Rh62 32%, Rh59 25%, Rh61 22% |
| down | 360 | 0.36 | 1.00 | 2.4 | Rh62 55%, Rh58 35% |
| down | 361 | 0.44 | 1.00 | 4.2 | Rh61 31%, Rh62 26%, Rh59 24% |
| down | 362 | 0.46 | 1.00 | 2.9 | Rh61 46%, Rh59 36%, Rh62 8% |
| down | 363 | 1.01 | 0.00 | 5.3 | Rh60 34%, Rh57 22%, Rh63 13% |

But the nominal charges don't describe this state. The highest filled orbital is led by Rh61, where an electron's potential energy has changed by +0.8 eV, so that ion has been reduced.

VASP's potentials at the atoms were these, in eV.

```
       1 -81.1967       2 -81.0490       3 -80.5815       4 -80.3245       5 -81.3960
       6 -81.3427       7 -79.9568       8 -79.9885       9 -80.2503      10 -80.3088
      11 -80.2586      12 -80.3875      13 -81.0073      14 -81.1069      15 -80.6735
      16 -81.0109      17 -80.7543      18 -80.9014      19 -79.9460      20 -80.1378
      21 -80.3130      22 -80.3961      23 -80.2005      24 -80.0823      25 -80.5197
      26 -80.7671      27 -80.4728      28 -80.4151      29 -80.8601      30 -81.1124
      31 -80.0558      32 -79.9455      33 -80.1798      34 -80.3671      35 -80.4995
      36 -80.7795      37 -81.0457      38 -81.1660      39 -80.6037      40 -80.7326
      41 -80.8575      42 -80.8918      43 -79.8084      44 -79.9686      45 -80.2370
      46 -80.2977      47 -80.1844      48 -80.1461      49 -71.2424      50 -70.9518
      51 -71.4499      52 -70.9863      53 -71.2388      54 -71.0615      55 -71.3940
      56 -70.9877      57 -73.4819      58 -73.1862      59 -73.0212      60 -73.7538
      61 -72.7137      62 -72.6846      63 -73.1196      64 -91.2052      65 -91.0760
      66 -90.9940      67 -91.3372      68 -91.0723      69 -90.9801      70 -90.9749
      71 -91.0340      72 -91.5786      73 -91.2452      74 -91.1151      75 -90.9777
      76 -91.3153      77 -91.1277      78 -90.9595      79 -91.0418      80 -90.6750
```

The point-charge model gives +0.136 eV for the images. Beyond 5.55 Å the 38 far atoms' potentials differ from the model's by −0.209 V, with a scatter of 0.220 V. So E_corr = 0.136 − (−1)(−0.209) = −0.073 eV.

E_defect − E_perfect = −1454.3283 − (−1429.0665) = −25.262 eV.

With the second sampling of k the same atoms gave this.

```
   1 F= -.14543372E+04 E0= -.14543372E+04  d E =-.522153E-12  mag=     1.0000
```

There the difference is −1454.3372 − (−1429.0803) = −25.257 eV. The error bar is √(0.005² + 0.220² + 0.003²), which is rounded to 0.22 eV.

Against the pure elements, with E_F = 0, E_f = −25.262 + (−0.073) − (−52.815) + (−23.984) + (−1)(2.542) = 0.95 ± 0.22 eV. It becomes 0.95 − (−1.28) + (0.12) = 2.36 eV when Tl-rich and 0.95 − (−1.38) + (0.13) = 2.46 eV when Tl-poor. The first start shown for this charge has a formation energy lower by 0.337 eV, and that one counts.

##### Charge −2

VASP printed this energy after each step of the relaxation, in eV, and then these last iterations.

```
   1 F= -.14466866E+04 E0= -.14466793E+04  d E =-.145624E-01
   1 F= -.14484857E+04 E0= -.14484784E+04  d E =-.144849E+04
   2 F= -.14489179E+04 E0= -.14489096E+04  d E =-.144892E+04
   3 F= -.14493058E+04 E0= -.14493019E+04  d E =-.144931E+04
   4 F= -.14491208E+04 E0= -.14491165E+04  d E =-.144912E+04
   5 F= -.14494326E+04 E0= -.14494298E+04  d E =-.144943E+04
   6 F= -.14494653E+04 E0= -.14494640E+04  d E =-.144947E+04
   7 F= -.14495504E+04 E0= -.14495493E+04  d E =-.144955E+04
   8 F= -.14495883E+04 E0= -.14495876E+04  d E =-.144959E+04
   9 F= -.14496525E+04 E0= -.14496525E+04  d E =-.144965E+04
  10 F= -.14496427E+04 E0= -.14496427E+04  d E =-.144964E+04
  11 F= -.14497343E+04 E0= -.14497343E+04  d E =-.144973E+04
  12 F= -.14497690E+04 E0= -.14497690E+04  d E =-.144977E+04
  13 F= -.14497848E+04 E0= -.14497848E+04  d E =-.144978E+04
  14 F= -.14498407E+04 E0= -.14498407E+04  d E =-.144984E+04
  15 F= -.14498605E+04 E0= -.14498605E+04  d E =-.144986E+04
  16 F= -.14498777E+04 E0= -.14498777E+04  d E =-.144988E+04
  17 F= -.14498785E+04 E0= -.14498785E+04  d E =-.144988E+04
  18 F= -.14499097E+04 E0= -.14499097E+04  d E =-.144991E+04
  19 F= -.14499048E+04 E0= -.14499048E+04  d E =-.144990E+04
  20 F= -.14499302E+04 E0= -.14499302E+04  d E =-.144993E+04
  21 F= -.14499339E+04 E0= -.14499339E+04  d E =-.144993E+04
  22 F= -.14499448E+04 E0= -.14499448E+04  d E =-.144994E+04
  23 F= -.14499581E+04 E0= -.14499581E+04  d E =-.144996E+04
  24 F= -.14499655E+04 E0= -.14499655E+04  d E =-.144997E+04
  25 F= -.14499734E+04 E0= -.14499734E+04  d E =-.144997E+04
  26 F= -.14499859E+04 E0= -.14499859E+04  d E =-.144999E+04
  27 F= -.14499890E+04 E0= -.14499890E+04  d E =-.144999E+04
  28 F= -.14500146E+04 E0= -.14500146E+04  d E =-.145001E+04
  29 F= -.14500406E+04 E0= -.14500406E+04  d E =-.145004E+04
  30 F= -.14500994E+04 E0= -.14500994E+04  d E =-.145010E+04
  31 F= -.14500883E+04 E0= -.14500883E+04  d E =-.145009E+04
  32 F= -.14501369E+04 E0= -.14501369E+04  d E =-.145014E+04
  33 F= -.14501588E+04 E0= -.14501588E+04  d E =-.145016E+04
  34 F= -.14502117E+04 E0= -.14502117E+04  d E =-.145021E+04
  35 F= -.14502187E+04 E0= -.14502187E+04  d E =-.145022E+04
  36 F= -.14502606E+04 E0= -.14502606E+04  d E =-.145026E+04
  37 F= -.14502854E+04 E0= -.14502854E+04  d E =-.145029E+04
  38 F= -.14503137E+04 E0= -.14503137E+04  d E =-.145031E+04
  39 F= -.14503416E+04 E0= -.14503416E+04  d E =-.145034E+04
  40 F= -.14503672E+04 E0= -.14503672E+04  d E =-.145037E+04
  41 F= -.14503845E+04 E0= -.14503845E+04  d E =-.145038E+04
  42 F= -.14503925E+04 E0= -.14503925E+04  d E =-.145039E+04
  43 F= -.14504006E+04 E0= -.14504006E+04  d E =-.145040E+04
  44 F= -.14504106E+04 E0= -.14504106E+04  d E =-.145041E+04
  45 F= -.14504213E+04 E0= -.14504213E+04  d E =-.145042E+04
  46 F= -.14504284E+04 E0= -.14504284E+04  d E =-.145043E+04
  47 F= -.14504307E+04 E0= -.14504307E+04  d E =-.145043E+04
  48 F= -.14504305E+04 E0= -.14504305E+04  d E =-.145043E+04
  49 F= -.14504321E+04 E0= -.14504321E+04  d E =-.145043E+04
   1 F= -.14504331E+04 E0= -.14504331E+04  d E =-.131284E-23

       N       E                     dE             d eps       ncg     rms          rms(c)
...
DAV:   6    -0.145043412997E+04    0.31480E-02   -0.14033E-02   872   0.274E-01    0.342E-01
DAV:   7    -0.145043368795E+04    0.44202E-03   -0.88655E-03   880   0.248E-01    0.211E-01
DAV:   8    -0.145043344397E+04    0.24398E-03   -0.29436E-03   832   0.144E-01    0.132E-01
DAV:   9    -0.145043319472E+04    0.24926E-03   -0.43850E-04   496   0.891E-02    0.852E-02
DAV:  10    -0.145043320274E+04   -0.80189E-05   -0.29197E-03   800   0.174E-01    0.714E-02
DAV:  11    -0.145043313612E+04    0.66619E-04   -0.55362E-04   584   0.684E-02
   1 F= -.14504331E+04 E0= -.14504331E+04  d E =-.131284E-23

  free  energy   TOTEN  =     -1450.43313612 eV
  energy  without entropy=    -1450.43313612  energy(sigma->0) =    -1450.43313612
```

At this charge every ion could keep its nominal one. It started from the perfect crystal's positions, slightly shaken. In 51 steps F fell by 3.75 eV, E0 ended at −1450.4331 eV, and the largest force ended at 0.037 eV/Å. Its electrons are even in number, and this run had no unpaired spins. The relaxation and the second sampling of k took 70 min of wall time on 16 CPU cores.

Its atoms are F 1 to 48, Ga 49 to 56, Rh 57 to 63 and Tl 64 to 80. These are the relaxed atoms nearest to the defect, and any others that moved far.

| Atom | From the defect (Å) | Offset x, y, z (Å) | Moved (Å) |
|---|---|---|---|
| Tl72 (the defect's) | 0.00 | 0.00 0.00 0.00 | 0.53 |
| F25 | 2.48 | −0.99 0.93 2.07 | 1.10 |
| F3 | 2.54 | −2.02 −1.38 0.67 | 0.47 |
| F29 | 2.63 | −0.71 −1.61 −1.95 | 0.44 |
| Rh60 | 2.68 | −1.10 1.84 −1.61 | 0.32 |
| F36 | 2.78 | 0.50 −2.67 0.60 | 1.01 |
| Tl77 | 3.08 | 1.74 −0.07 2.54 | 0.12 |
| Tl76 | 3.09 | 1.63 1.98 −1.72 | 0.88 |
| F42 | 3.27 | −1.07 3.09 0.07 | 0.44 |
| F34 | 3.35 | 2.58 1.83 1.10 | 0.19 |
| Ga54 | 3.40 | −1.10 −2.80 1.57 | 0.50 |
| F31 | 3.41 | −0.61 −1.61 2.95 | 0.49 |
| Tl64 | 3.42 | 2.33 −1.96 −1.56 | 0.19 |
| Ga53 | 3.63 | −1.57 2.68 1.89 | 0.39 |
| F45 | 3.64 | 1.14 −0.27 −3.45 | 0.35 |
| F10 | 4.07 | −3.23 2.12 1.27 | 0.33 |
| F33 | 4.09 | 0.12 3.35 2.35 | 0.52 |
| F32 | 4.34 | −1.73 −3.98 0.21 | 0.63 |
| F46 | 4.86 | −2.34 −1.43 −4.02 | 0.36 |
| F35 | 4.91 | −2.72 −3.22 2.50 | 0.31 |
| F4 | 4.91 | −0.17 −4.14 2.64 | 0.46 |
| F17 | 4.93 | −2.07 2.44 3.75 | 0.55 |
| F44 | 5.13 | 1.38 4.49 −2.06 | 1.46 |
| F48 | 5.40 | 1.60 2.79 −4.33 | 0.88 |

VASP's levels round the last filled one were these, in eV.

```
 k-point     1 :       0.2300    0.2700    0.2920
  band No.  band energies     occupation
    358       3.4887      2.00000
    359       3.5318      2.00000
    360       3.7588      2.00000
    361       3.9563      2.00000
    362       3.9813      2.00000
    363       4.0540      2.00000
    364       4.5578      0.00000
    365       4.7857      0.00000
    366       5.0579      0.00000
    367       5.3495      0.00000
    368       5.4109      0.00000
    369       5.5881      0.00000
```

The mean potential at the atoms differs from the perfect cell's so that −0.120 eV is added to each, and the perfect cell's highest filled level, 3.460 eV, is taken away. The shares are from VASP's projections on the atoms.

| Band | Level (eV) | Filling | Atoms spanned | Largest shares |
|---|---|---|---|---|
| 360 | 0.18 | 1.00 | 3.7 | Rh63 39%, Rh57 31%, Rh60 11% |
| 361 | 0.38 | 1.00 | 2.3 | Rh63 51%, Rh57 42% |
| 362 | 0.40 | 1.00 | 4.3 | Rh60 35%, Rh63 28%, Rh57 14% |
| 363 | 0.47 | 1.00 | 4.2 | Rh63 32%, Rh57 26%, Rh60 25% |
| 364 | 0.98 | 0.00 | 4.4 | Rh58 38%, Rh59 26%, Rh61 10% |

VASP's potentials at the atoms were these, in eV.

```
       1 -80.8795       2 -81.2885       3 -80.3053       4 -80.4940       5 -81.3691
       6 -81.4945       7 -79.9813       8 -80.0464       9 -80.1472      10 -80.0857
      11 -80.3512      12 -80.3650      13 -81.0389      14 -80.8954      15 -80.7001
      16 -80.3407      17 -80.9673      18 -80.7743      19 -80.1402      20 -79.9245
      21 -80.3365      22 -80.2412      23 -80.1905      24 -80.1700      25 -80.1880
      26 -81.1387      27 -80.3138      28 -80.6176      29 -80.5753      30 -81.3389
      31 -79.8547      32 -79.9815      33 -80.2485      34 -80.0585      35 -80.3457
      36 -79.9201      37 -81.2379      38 -81.0569      39 -80.9241      40 -80.6345
      41 -80.8311      42 -80.7483      43 -80.1620      44 -80.1099      45 -80.2999
      46 -80.2206      47 -80.1471      48 -80.3536      49 -71.2150      50 -71.0318
      51 -71.4652      52 -70.9829      53 -71.1695      54 -70.9505      55 -71.3575
      56 -71.1401      57 -72.8543      58 -73.6865      59 -73.3634      60 -72.5271
      61 -73.6853      62 -73.3674      63 -72.6288      64 -91.1258      65 -91.2722
      66 -91.2367      67 -90.8762      68 -91.0599      69 -90.9562      70 -90.9121
      71 -91.3234      72 -90.7390      73 -91.1472      74 -91.3824      75 -91.0706
      76 -90.9601      77 -91.0837      78 -91.0810      79 -91.1332      80 -91.2800
```

The point-charge model gives +0.544 eV for the images. Beyond 5.55 Å the 32 far atoms' potentials differ from the model's by −0.104 V, with a scatter of 0.104 V. So E_corr = 0.544 − (−2)(−0.104) = +0.336 eV.

E_defect − E_perfect = −1450.4331 − (−1429.0665) = −21.367 eV.

With the second sampling of k the same atoms gave this.

```
   1 F= -.14504342E+04 E0= -.14504342E+04  d E =-.365942E-11
```

There the difference is −1450.4342 − (−1429.0803) = −21.354 eV. The error bar is √(0.013² + 0.207² + 0.001²), which is rounded to 0.21 eV.

Against the pure elements, with E_F = 0, E_f = −21.367 + (0.336) − (−52.815) + (−23.984) + (−2)(2.542) = 2.72 ± 0.21 eV. It becomes 2.72 − (−1.28) + (0.12) = 4.12 eV when Tl-rich and 2.72 − (−1.38) + (0.13) = 4.22 eV when Tl-poor.

##### Charge −2, another start, from the atoms of charge −1

VASP printed this energy after each step of the relaxation, in eV, and then these last iterations.

```
   1 F= -.14493368E+04 E0= -.14493323E+04  d E =-.883305E-02
   1 F= -.14494561E+04 E0= -.14494529E+04  d E =-.144946E+04
   2 F= -.14494708E+04 E0= -.14494686E+04  d E =-.144947E+04
   3 F= -.14495656E+04 E0= -.14495633E+04  d E =-.144957E+04
   4 F= -.14495848E+04 E0= -.14495832E+04  d E =-.144958E+04
   5 F= -.14496780E+04 E0= -.14496775E+04  d E =-.144968E+04
   6 F= -.14496473E+04 E0= -.14496473E+04  d E =-.144965E+04
   7 F= -.14497478E+04 E0= -.14497477E+04  d E =-.144975E+04
   8 F= -.14497942E+04 E0= -.14497942E+04  d E =-.144979E+04
   9 F= -.14498324E+04 E0= -.14498323E+04  d E =-.144983E+04
  10 F= -.14498118E+04 E0= -.14498118E+04  d E =-.144981E+04
  11 F= -.14498467E+04 E0= -.14498467E+04  d E =-.144985E+04
  12 F= -.14498720E+04 E0= -.14498720E+04  d E =-.144987E+04
  13 F= -.14498895E+04 E0= -.14498895E+04  d E =-.144989E+04
  14 F= -.14499017E+04 E0= -.14499017E+04  d E =-.144990E+04
  15 F= -.14499167E+04 E0= -.14499167E+04  d E =-.144992E+04
  16 F= -.14499296E+04 E0= -.14499296E+04  d E =-.144993E+04
  17 F= -.14499414E+04 E0= -.14499414E+04  d E =-.144994E+04
  18 F= -.14499618E+04 E0= -.14499618E+04  d E =-.144996E+04
  19 F= -.14499700E+04 E0= -.14499700E+04  d E =-.144997E+04
  20 F= -.14499788E+04 E0= -.14499788E+04  d E =-.144998E+04
  21 F= -.14499865E+04 E0= -.14499865E+04  d E =-.144999E+04
  22 F= -.14499922E+04 E0= -.14499922E+04  d E =-.144999E+04
  23 F= -.14499962E+04 E0= -.14499962E+04  d E =-.145000E+04
  24 F= -.14500002E+04 E0= -.14500002E+04  d E =-.145000E+04
  25 F= -.14500010E+04 E0= -.14500010E+04  d E =-.145000E+04
  26 F= -.14500029E+04 E0= -.14500029E+04  d E =-.145000E+04
  27 F= -.14500050E+04 E0= -.14500050E+04  d E =-.145001E+04
  28 F= -.14500086E+04 E0= -.14500086E+04  d E =-.145001E+04
  29 F= -.14500124E+04 E0= -.14500124E+04  d E =-.145001E+04
  30 F= -.14500146E+04 E0= -.14500146E+04  d E =-.145001E+04
  31 F= -.14500216E+04 E0= -.14500216E+04  d E =-.145002E+04
  32 F= -.14500235E+04 E0= -.14500235E+04  d E =-.145002E+04
  33 F= -.14500264E+04 E0= -.14500264E+04  d E =-.145003E+04
   1 F= -.14500294E+04 E0= -.14500294E+04  d E =-.122345E-14

       N       E                     dE             d eps       ncg     rms          rms(c)
...
DAV:   5    -0.145003740866E+04    0.14541E-02   -0.26370E-01   952   0.113E+00    0.100E+00
DAV:   6    -0.145003119979E+04    0.62089E-02   -0.49904E-02   896   0.581E-01    0.630E-01
DAV:   7    -0.145003047875E+04    0.72103E-03   -0.29605E-02   920   0.454E-01    0.310E-01
DAV:   8    -0.145002974778E+04    0.73097E-03   -0.63340E-03   864   0.204E-01    0.186E-01
DAV:   9    -0.145002942129E+04    0.32648E-03   -0.35719E-03   800   0.169E-01    0.939E-02
DAV:  10    -0.145002940617E+04    0.15129E-04   -0.12232E-03   736   0.961E-02
   1 F= -.14500294E+04 E0= -.14500294E+04  d E =-.122345E-14

  free  energy   TOTEN  =     -1450.02940617 eV
  energy  without entropy=    -1450.02940617  energy(sigma->0) =    -1450.02940617
```

At this charge every ion could keep its nominal one. It started from an earlier relaxed structure of charge −1, whose atoms had ended in other places. In 35 steps F fell by 0.69 eV, E0 ended at −1450.0294 eV, and the largest force ended at 0.043 eV/Å. Its electrons are even in number, and this run had no unpaired spins. The relaxation and the second sampling of k took 63 min of wall time on 16 CPU cores.

Its atoms are F 1 to 48, Ga 49 to 56, Rh 57 to 63 and Tl 64 to 80. These are the relaxed atoms nearest to the defect, and any others that moved far.

| Atom | From the defect (Å) | Offset x, y, z (Å) | Moved (Å) |
|---|---|---|---|
| Tl72 (the defect's) | 0.00 | 0.00 0.00 0.00 | 0.24 |
| F25 | 2.47 | −0.82 0.76 2.20 | 0.96 |
| F29 | 2.54 | −0.47 −1.82 −1.71 | 0.32 |
| F3 | 2.55 | −1.78 −1.59 0.88 | 0.36 |
| Rh60 | 2.64 | −1.12 1.77 −1.60 | 0.12 |
| F36 | 2.92 | 0.79 −2.66 0.93 | 0.67 |
| Tl76 | 3.02 | 2.74 0.54 −1.14 | 0.84 |
| F42 | 3.12 | −0.99 2.95 0.17 | 0.17 |
| Tl77 | 3.16 | 1.82 −0.47 2.54 | 0.32 |
| F34 | 3.50 | 2.83 1.61 1.27 | 0.18 |
| F45 | 3.52 | 1.19 −0.33 −3.30 | 0.12 |
| Ga53 | 3.53 | −1.41 2.52 2.03 | 0.26 |
| F14 | 3.55 | −1.28 0.50 −3.28 | 0.10 |
| Ga54 | 3.57 | −0.84 −2.97 1.81 | 0.34 |
| F31 | 3.72 | −0.39 −1.81 3.22 | 0.39 |
| F10 | 3.89 | −3.07 1.91 1.44 | 0.39 |
| Tl67 | 3.92 | −3.57 1.24 −1.07 | 0.33 |
| Tl64 | 4.10 | 2.59 −2.77 −1.54 | 0.37 |
| Tl68 | 4.41 | −3.60 −0.39 2.50 | 0.31 |
| F32 | 4.44 | −1.33 −4.21 0.48 | 0.45 |
| F17 | 4.85 | −1.77 2.22 3.93 | 0.42 |
| F16 | 5.11 | −1.67 3.38 −3.44 | 0.65 |
| F21 | 5.15 | −4.00 −0.45 −3.21 | 0.31 |
| F4 | 5.21 | 0.04 −4.34 2.90 | 0.32 |

VASP's levels round the last filled one were these, in eV.

```
 k-point     1 :       0.2300    0.2700    0.2920
  band No.  band energies     occupation
    358       3.4416      2.00000
    359       3.4931      2.00000
    360       3.5097      2.00000
    361       3.7306      2.00000
    362       3.9681      2.00000
    363       4.1071      2.00000
    364       4.5102      0.00000
    365       4.7391      0.00000
    366       4.9862      0.00000
    367       5.3404      0.00000
    368       5.3861      0.00000
    369       5.4440      0.00000
```

The mean potential at the atoms differs from the perfect cell's so that −0.124 eV is added to each, and the perfect cell's highest filled level, 3.460 eV, is taken away. The shares are from VASP's projections on the atoms.

| Band | Level (eV) | Filling | Atoms spanned | Largest shares |
|---|---|---|---|---|
| 361 | 0.15 | 1.00 | 2.3 | Rh63 50%, Rh57 43% |
| 362 | 0.38 | 1.00 | 2.3 | Rh63 48%, Rh57 45% |
| 363 | 0.52 | 1.00 | 3.6 | Rh60 48%, Rh63 16%, Tl72 12% |
| 364 | 0.93 | 0.00 | 5.2 | Rh58 34%, Rh59 20%, Rh61 17% |

VASP's potentials at the atoms were these, in eV.

```
       1 -81.0498       2 -81.2949       3 -80.2729       4 -80.5170       5 -81.3882
       6 -81.5107       7 -79.9172       8 -79.9734       9 -80.2906      10 -80.1073
      11 -80.4135      12 -80.3952      13 -81.0826      14 -80.8069      15 -80.7326
      16 -80.3217      17 -80.9432      18 -80.9389      19 -79.6370      20 -79.7425
      21 -80.3623      22 -80.4127      23 -80.1034      24 -80.0289      25 -80.1891
      26 -81.1909      27 -80.2637      28 -80.5750      29 -80.5179      30 -81.2949
      31 -80.0723      32 -80.0249      33 -80.2447      34 -80.2431      35 -80.3313
      36 -79.9091      37 -81.1750      38 -81.0708      39 -80.7366      40 -80.7167
      41 -80.9764      42 -80.7654      43 -80.0555      44 -79.9185      45 -80.1795
      46 -80.2342      47 -80.2170      48 -80.3068      49 -71.3400      50 -71.0002
      51 -71.4928      52 -70.8187      53 -71.2326      54 -70.9442      55 -71.3216
      56 -71.1348      57 -72.8595      58 -73.6964      59 -73.3651      60 -72.5844
      61 -73.6921      62 -73.3278      63 -72.7190      64 -91.4606      65 -91.2827
      66 -91.0732      67 -90.8930      68 -90.9229      69 -90.9463      70 -91.0509
      71 -91.3217      72 -90.7542      73 -91.0346      74 -91.2782      75 -90.9644
      76 -91.0895      77 -91.0429      78 -91.0799      79 -91.1001      80 -91.2841
```

The point-charge model gives +0.544 eV for the images. Beyond 5.55 Å the 35 far atoms' potentials differ from the model's by −0.144 V, with a scatter of 0.113 V. So E_corr = 0.544 − (−2)(−0.144) = +0.256 eV.

E_defect − E_perfect = −1450.0294 − (−1429.0665) = −20.963 eV.

With the second sampling of k the same atoms gave this.

```
   1 F= -.14500173E+04 E0= -.14500173E+04  d E =-.647518E-34
```

There the difference is −1450.0173 − (−1429.0803) = −20.937 eV. The error bar is √(0.026² + 0.225² + 0.003²), which is rounded to 0.23 eV.

Against the pure elements, with E_F = 0, E_f = −20.963 + (0.256) − (−52.815) + (−23.984) + (−2)(2.542) = 3.04 ± 0.23 eV. It becomes 3.04 − (−1.28) + (0.12) = 4.45 eV when Tl-rich and 3.04 − (−1.38) + (0.13) = 4.54 eV when Tl-poor. The first start shown for this charge has a formation energy lower by 0.323 eV, and that one counts.

##### Its transition levels

Its lowest states cross where E_F = (0.62 − (−0.93))/1 = 1.55 eV, from 0 to −1 and E_F = (2.72 − (0.62))/1 = 2.10 eV, from −1 to −2.

#### The Ga vacancy, on site Ga1

##### Charge 0

VASP printed this energy after each step of the relaxation, in eV, and then these last iterations.

```
   1 F= -.14122681E+04 E0= -.14122647E+04  d E =-.685029E-02  mag=    -1.0000
   1 F= -.14108739E+04 E0= -.14108683E+04  d E =-.141087E+04  mag=    -1.0000
   2 F= -.14127206E+04 E0= -.14127173E+04  d E =-.141272E+04  mag=    -1.0000
   3 F= -.14125072E+04 E0= -.14125030E+04  d E =-.141251E+04  mag=    -1.0975
   4 F= -.14128386E+04 E0= -.14128351E+04  d E =-.141284E+04  mag=    -1.0000
   5 F= -.14127655E+04 E0= -.14127621E+04  d E =-.141277E+04  mag=    -1.0000
   6 F= -.14129171E+04 E0= -.14129137E+04  d E =-.141292E+04  mag=    -1.0000
   7 F= -.14128475E+04 E0= -.14128442E+04  d E =-.141285E+04  mag=    -1.0000
   8 F= -.14129560E+04 E0= -.14129526E+04  d E =-.141296E+04  mag=    -1.0000
   9 F= -.14129831E+04 E0= -.14129799E+04  d E =-.141298E+04  mag=    -1.0000
  10 F= -.14130051E+04 E0= -.14130021E+04  d E =-.141301E+04  mag=    -1.0000
  11 F= -.14130315E+04 E0= -.14130286E+04  d E =-.141303E+04  mag=    -1.0000
  12 F= -.14130567E+04 E0= -.14130536E+04  d E =-.141306E+04  mag=    -1.0000
  13 F= -.14124853E+04 E0= -.14124821E+04  d E =-.141249E+04  mag=    -1.0000
  14 F= -.14130592E+04 E0= -.14130563E+04  d E =-.141306E+04  mag=    -1.0000
  15 F= -.14129808E+04 E0= -.14129778E+04  d E =-.141298E+04  mag=    -1.0000
  16 F= -.14131007E+04 E0= -.14130977E+04  d E =-.141310E+04  mag=    -1.0000
  17 F= -.14130826E+04 E0= -.14130800E+04  d E =-.141308E+04  mag=    -1.0000
  18 F= -.14131245E+04 E0= -.14131217E+04  d E =-.141312E+04  mag=    -1.0000
  19 F= -.14115352E+04 E0= -.14115310E+04  d E =-.141154E+04  mag=    -1.0000
  20 F= -.14130530E+04 E0= -.14130497E+04  d E =-.141305E+04  mag=    -1.0000
  21 F= -.14131418E+04 E0= -.14131388E+04  d E =-.141314E+04  mag=    -1.0000
  22 F= -.14131292E+04 E0= -.14131259E+04  d E =-.141313E+04  mag=    -1.0000
  23 F= -.14131491E+04 E0= -.14131458E+04  d E =-.141315E+04  mag=    -1.0000
  24 F= -.14131686E+04 E0= -.14131655E+04  d E =-.141317E+04  mag=    -1.0000
  25 F= -.14131752E+04 E0= -.14131721E+04  d E =-.141318E+04  mag=    -1.0000
  26 F= -.14131881E+04 E0= -.14131850E+04  d E =-.141319E+04  mag=    -1.0000
  27 F= -.14128916E+04 E0= -.14128886E+04  d E =-.141289E+04  mag=    -1.0000
  28 F= -.14131891E+04 E0= -.14131862E+04  d E =-.141319E+04  mag=    -1.0000
  29 F= -.14131924E+04 E0= -.14131893E+04  d E =-.141319E+04  mag=    -1.0000
  30 F= -.14130573E+04 E0= -.14130541E+04  d E =-.141306E+04  mag=    -1.0000
  31 F= -.14131842E+04 E0= -.14131810E+04  d E =-.141318E+04  mag=    -1.0000
  32 F= -.14131879E+04 E0= -.14131847E+04  d E =-.141319E+04  mag=    -1.0000
  33 F= -.14129925E+04 E0= -.14129893E+04  d E =-.141299E+04  mag=    -1.0000
   1 F= -.14131904E+04 E0= -.14131873E+04  d E =-.629278E-02  mag=    -1.0000

       N       E                     dE             d eps       ncg     rms          rms(c)
DAV:   1    -0.141319063012E+04   -0.14132E+04   -0.23938E-03   792   0.545E-02    0.581E-01
DAV:   2    -0.141319007555E+04    0.55457E-03   -0.23214E-03   784   0.373E-02    0.952E-02
DAV:   3    -0.141319044800E+04   -0.37245E-03   -0.50814E-04   784   0.259E-02
   1 F= -.14131904E+04 E0= -.14131873E+04  d E =-.629278E-02  mag=    -1.0000

  free  energy   TOTEN  =     -1413.19044800 eV
  energy  without entropy=    -1413.18415522  energy(sigma->0) =    -1413.18730161
```

It started from PET-MAD's structure, with the bonds round one or two ions bent to hold the extra charge, slightly shaken. In 35 steps F fell by 0.92 eV, E0 ended at −1413.1873 eV, and the largest force ended at 0.175 eV/Å. The cell's moment is −1.00 μB. The relaxation and the second sampling of k took 239 min of wall time on 16 CPU cores.

Its atoms are F 1 to 48, Ga 49 to 55, Rh 56 to 63 and Tl 64 to 79. These are the relaxed atoms nearest to the defect, and any others that moved far or hold much spin, with the moments that VASP found in their spheres.

| Atom | From the defect (Å) | Offset x, y, z (Å) | Moved (Å) | Moment (μB) |
|---|---|---|---|---|
| F2 | 1.88 | −1.04 1.49 0.49 | 0.19 | 0.02 |
| F25 | 1.91 | 1.10 −1.49 −0.48 | 0.19 | −0.02 |
| Tl68 | 2.11 | −1.71 −1.20 0.30 | 1.91 | 0.00 |
| Tl77 | 2.18 | 1.76 1.23 −0.36 | 1.83 | 0.00 |
| F42 | 2.19 | 0.13 0.41 −2.14 | 0.32 | −0.03 |
| F17 | 2.22 | −0.15 −0.43 2.17 | 0.33 | 0.03 |
| F33 | 2.92 | 2.48 −0.16 1.54 | 1.76 | 0.00 |
| F10 | 2.97 | −2.50 0.19 −1.60 | 1.84 | 0.00 |
| Rh57 | 3.50 | −0.98 2.66 2.05 | 0.11 | 0.56 |
| Rh60 | 3.50 | 1.00 −2.67 −2.04 | 0.10 | −0.45 |
| Rh59 | 3.63 | 0.05 −0.97 −3.50 | 0.16 | −0.65 |
| Rh62 | 3.64 | −0.07 0.96 3.51 | 0.15 | 0.70 |
| F28 | 3.92 | 0.64 3.74 0.97 | 0.05 | 0.01 |
| F3 | 3.93 | −0.63 −3.76 −0.92 | 0.06 | 0.00 |
| Tl69 | 4.01 | −2.95 2.50 −1.09 | 0.43 | 0.00 |
| Tl76 | 4.03 | 2.97 −2.48 1.11 | 0.44 | 0.00 |
| Tl78 | 4.43 | 0.49 2.72 −3.46 | 0.30 | 0.00 |
| Tl66 | 4.45 | −0.48 −2.75 3.46 | 0.30 | 0.00 |
| Rh61 | 5.66 | 4.55 2.72 1.97 | 0.07 | −0.45 |
| Tl72 | 6.22 | −1.90 −5.19 −2.85 | 0.44 | 0.00 |
| Tl65 | 6.24 | 1.88 5.19 2.90 | 0.41 | 0.00 |
| Rh58 | 6.46 | 5.46 0.88 3.35 | 0.04 | −0.46 |
| Rh63 | 6.50 | −5.48 −0.90 −3.38 | 0.02 | −0.16 |

VASP's levels round the last filled one were these, in eV.

```
 spin component 1
 k-point     1 :       0.2300    0.2700    0.2920
  band No.  band energies     occupation
    348       2.3614      1.00000
    349       2.3691      1.00000
    350       2.7138      1.00000
    351       2.7438      1.00000
    352       2.8295      1.00000
    353       3.0394      0.86009
    354       3.0700      0.13991
    355       3.3805      0.00000
    356       3.8278      0.00000
    357       4.0333      0.00000
    358       4.1249      0.00000
    359       4.3256      0.00000
 spin component 2
 k-point     1 :       0.2300    0.2700    0.2920
  band No.  band energies     occupation
    349       2.2814      1.00000
    350       2.4399      1.00000
    351       2.5203      1.00000
    352       2.5961      1.00000
    353       2.6793      1.00000
    354       2.7469      1.00000
    355       3.3557      0.00000
    356       3.8179      0.00000
    357       3.9041      0.00000
    358       4.0843      0.00000
    359       4.1888      0.00000
    360       4.4812      0.00000
```

The mean potential at the atoms differs from the perfect cell's so that +0.200 eV is added to each, and the perfect cell's highest filled level, 3.460 eV, is taken away. The shares are from VASP's projections on the atoms.

| Spin | Band | Level (eV) | Filling | Atoms spanned | Largest shares |
|---|---|---|---|---|---|
| up | 353 | −0.22 | 0.86 | 4.1 | Rh63 33%, Rh56 30%, Rh58 15% |
| up | 354 | −0.19 | 0.14 | 4.2 | Rh58 32%, Rh61 30%, Rh63 15% |
| up | 355 | 0.12 | 0.00 | 2.4 | Rh59 52%, Rh60 38%, F42 3% |
| up | 356 | 0.57 | 0.00 | 5.8 | Rh58 28%, Rh57 25%, Rh61 15% |
| up | 357 | 0.77 | 0.00 | 6.1 | Rh60 30%, Rh63 20%, Rh56 14% |
| up | 358 | 0.87 | 0.00 | 7 | Rh61 29%, Rh62 17%, Rh57 11% |
| down | 354 | −0.51 | 1.00 | 2.4 | Rh63 49%, Rh56 41% |
| down | 355 | 0.10 | 0.00 | 2.4 | Rh62 51%, Rh57 39%, F17 3% |
| down | 356 | 0.56 | 0.00 | 7.9 | Rh60 23%, Rh63 20%, Rh56 13% |
| down | 357 | 0.64 | 0.00 | 8.4 | Rh57 25%, Rh61 13%, Rh58 12% |
| down | 358 | 0.82 | 0.00 | 11.7 | Rh61 15%, Rh62 14%, Rh58 12% |
| down | 359 | 0.93 | 0.00 | 10.9 | Rh56 20%, Rh59 13%, Rh63 10% |

The orbital that holds the hole, or part of it, spans 4.2 atoms and lies near the valence band's edge, so the hole has gone to the band. From this start the defect doesn't localise that carrier, so this isn't counted as a charge state of its own. The carrier is taken as free, which leaves out any weaker binding.

##### Charge −1

VASP printed this energy after each step of the relaxation, in eV, and then these last iterations.

```
   1 F= -.14057216E+04 E0= -.14057097E+04  d E =-.237670E-01
   1 F= -.14078944E+04 E0= -.14078840E+04  d E =-.140789E+04
   1 F= -.14078312E+04 E0= -.14078191E+04  d E =-.242088E-01
   1 F= -.14082964E+04 E0= -.14082852E+04  d E =-.222401E-01
   1 F= -.14085527E+04 E0= -.14085410E+04  d E =-.234291E-01
   1 F= -.14085812E+04 E0= -.14085681E+04  d E =-.263344E-01
   1 F= -.14087638E+04 E0= -.14087509E+04  d E =-.258369E-01
   1 F= -.14089519E+04 E0= -.14089391E+04  d E =-.256074E-01
   1 F= -.14091310E+04 E0= -.14091181E+04  d E =-.257852E-01
   1 F= -.14093437E+04 E0= -.14093305E+04  d E =-.265772E-01
   1 F= -.14092757E+04 E0= -.14092629E+04  d E =-.256214E-01
   1 F= -.14094217E+04 E0= -.14094086E+04  d E =-.261107E-01
   1 F= -.14094353E+04 E0= -.14094222E+04  d E =-.262045E-01
   1 F= -.14094751E+04 E0= -.14094619E+04  d E =-.264706E-01
   1 F= -.14094933E+04 E0= -.14094800E+04  d E =-.264979E-01
   1 F= -.14094992E+04 E0= -.14094855E+04  d E =-.274323E-01
   1 F= -.14095153E+04 E0= -.14095019E+04  d E =-.268028E-01
   1 F= -.14095251E+04 E0= -.14095116E+04  d E =-.269629E-01
   1 F= -.14095257E+04 E0= -.14095122E+04  d E =-.270192E-01
   1 F= -.14095311E+04 E0= -.14095176E+04  d E =-.268714E-01
   1 F= -.14095310E+04 E0= -.14095176E+04  d E =-.268371E-01
   1 F= -.14095382E+04 E0= -.14095246E+04  d E =-.271044E-01
   1 F= -.14095413E+04 E0= -.14095279E+04  d E =-.267642E-01
   1 F= -.14095524E+04 E0= -.14095391E+04  d E =-.266111E-01
   1 F= -.14095636E+04 E0= -.14095502E+04  d E =-.267821E-01
   1 F= -.14095773E+04 E0= -.14095640E+04  d E =-.264933E-01
   1 F= -.14095891E+04 E0= -.14095756E+04  d E =-.268573E-01
   1 F= -.14095953E+04 E0= -.14095818E+04  d E =-.269459E-01
   1 F= -.14096043E+04 E0= -.14095909E+04  d E =-.267747E-01
   1 F= -.14096097E+04 E0= -.14095965E+04  d E =-.263724E-01
   1 F= -.14096122E+04 E0= -.14095990E+04  d E =-.263216E-01

       N       E                     dE             d eps       ncg     rms          rms(c)
...
DAV:  17    -0.140960624190E+04    0.16510E-01   -0.17334E-02   712   0.229E-01    0.184E+00
DAV:  18    -0.140960986899E+04   -0.36271E-02   -0.26295E-02   728   0.137E-01    0.349E-01
DAV:  19    -0.140961248867E+04   -0.26197E-02   -0.39607E-03   640   0.107E-01    0.436E-01
DAV:  20    -0.140961272221E+04   -0.23354E-03   -0.51995E-03   464   0.631E-02    0.837E-01
DAV:  21    -0.140961210679E+04    0.61542E-03   -0.11531E-02   448   0.646E-02    0.594E-01
DAV:  22    -0.140961215702E+04   -0.50227E-04   -0.12898E-03   488   0.464E-02
   1 F= -.14096122E+04 E0= -.14095990E+04  d E =-.263216E-01

  free  energy   TOTEN  =     -1409.61215702 eV
  energy  without entropy=    -1409.58583543  energy(sigma->0) =    -1409.59899623
```

It started from the perfect crystal's positions, slightly shaken. In 31 steps F fell by 3.89 eV, E0 ended at −1409.5990 eV, and the largest force ended at 0.142 eV/Å. Its electrons are even in number, and this run had no unpaired spins. The relaxation and the second sampling of k took 291 min of wall time on 16 CPU cores.

Its atoms are F 1 to 48, Ga 49 to 55, Rh 56 to 63 and Tl 64 to 79. These are the relaxed atoms nearest to the defect, and any others that moved far.

| Atom | From the defect (Å) | Offset x, y, z (Å) | Moved (Å) |
|---|---|---|---|
| F2 | 1.91 | −1.08 1.51 0.48 | 0.17 |
| F25 | 1.92 | 1.08 −1.51 −0.48 | 0.17 |
| Tl77 | 2.10 | 1.72 1.17 −0.30 | 1.92 |
| Tl68 | 2.12 | −1.73 −1.18 0.32 | 1.90 |
| F17 | 2.20 | −0.18 −0.41 2.16 | 0.32 |
| F42 | 2.21 | 0.18 0.42 −2.17 | 0.33 |
| F10 | 2.95 | −2.47 0.23 −1.59 | 1.84 |
| F33 | 2.96 | 2.48 −0.24 1.60 | 1.85 |
| Rh60 | 3.52 | 1.01 −2.68 −2.05 | 0.09 |
| Rh57 | 3.53 | −1.01 2.68 2.05 | 0.08 |
| Rh62 | 3.66 | −0.07 0.96 3.53 | 0.17 |
| Rh59 | 3.66 | 0.07 −0.97 −3.53 | 0.17 |
| F28 | 3.93 | 0.66 3.74 0.99 | 0.06 |
| F3 | 3.93 | −0.66 −3.74 −1.00 | 0.07 |
| Tl69 | 4.01 | −2.93 2.52 −1.07 | 0.40 |
| Tl76 | 4.02 | 2.94 −2.53 1.06 | 0.39 |
| Tl66 | 4.41 | −0.49 −2.71 3.45 | 0.33 |
| Tl78 | 4.42 | 0.50 2.72 −3.45 | 0.33 |
| Tl65 | 6.25 | 1.92 5.17 2.96 | 0.34 |
| Tl72 | 6.26 | −1.92 −5.17 −2.96 | 0.35 |

VASP's levels round the last filled one were these, in eV.

```
 k-point     1 :       0.2300    0.2700    0.2920
  band No.  band energies     occupation
    349       2.7972      2.00000
    350       2.9068      1.99999
    351       2.9225      1.99904
    352       2.9254      1.99804
    353       2.9509      1.80554
    354       2.9629      1.34339
    355       2.9718      0.85400
    356       4.0431      0.00000
    357       4.1071      0.00000
    358       4.3031      0.00000
    359       4.4073      0.00000
    360       4.7988      0.00000
```

The mean potential at the atoms differs from the perfect cell's so that +0.162 eV is added to each, and the perfect cell's highest filled level, 3.460 eV, is taken away. The shares are from VASP's projections on the atoms.

| Band | Level (eV) | Filling | Atoms spanned | Largest shares |
|---|---|---|---|---|
| 354 | −0.34 | 0.67 | 8.1 | Rh62 20%, Rh57 17%, Rh59 15% |
| 355 | −0.33 | 0.43 | 7.8 | Rh59 22%, Rh60 18%, Rh62 15% |
| 356 | 0.74 | 0.00 | 10.9 | Rh60 17%, Rh63 13%, Rh57 13% |
| 357 | 0.81 | 0.00 | 11.3 | Rh57 16%, Rh60 13%, Rh58 12% |

The defect, or an ion beside it, has taken one or more electrons from the host, each of which leaves a hole. The orbital that holds the hole, or part of it, spans 8.1 atoms and lies near the valence band's edge, so the hole has gone to the band. From this start the defect doesn't localise that carrier, so this isn't counted as a charge state of its own. The carrier is taken as free, which leaves out any weaker binding.

##### Charge −2

VASP printed this energy after each step of the relaxation, in eV, and then these last iterations.

```
   1 F= -.14023046E+04 E0= -.14022998E+04  d E =-.954849E-02  mag=     1.0000
   1 F= -.14048313E+04 E0= -.14048263E+04  d E =-.140483E+04  mag=     1.0000
   2 F= -.14047842E+04 E0= -.14047791E+04  d E =-.140478E+04  mag=     1.0000
   3 F= -.14052026E+04 E0= -.14051974E+04  d E =-.140520E+04  mag=     1.0000
   4 F= -.14052101E+04 E0= -.14052046E+04  d E =-.140521E+04  mag=     1.0000
   5 F= -.14046806E+04 E0= -.14046750E+04  d E =-.140468E+04  mag=     1.0000
   6 F= -.14054439E+04 E0= -.14054384E+04  d E =-.140544E+04  mag=     1.0000
   7 F= -.14054799E+04 E0= -.14054743E+04  d E =-.140548E+04  mag=     1.0000
   8 F= -.14055267E+04 E0= -.14055211E+04  d E =-.140553E+04  mag=     1.0000
   9 F= -.14055721E+04 E0= -.14055666E+04  d E =-.140557E+04  mag=     1.0000
  10 F= -.14055361E+04 E0= -.14055308E+04  d E =-.140554E+04  mag=     1.0000
  11 F= -.14056419E+04 E0= -.14056364E+04  d E =-.140564E+04  mag=     1.0000
  12 F= -.14056513E+04 E0= -.14056458E+04  d E =-.140565E+04  mag=     1.0000
  13 F= -.14056848E+04 E0= -.14056793E+04  d E =-.140568E+04  mag=     1.0000
  14 F= -.14047924E+04 E0= -.14047875E+04  d E =-.140479E+04  mag=     1.0000
  15 F= -.14056665E+04 E0= -.14056613E+04  d E =-.140567E+04  mag=     1.0000
  16 F= -.14056070E+04 E0= -.14056019E+04  d E =-.140561E+04  mag=     1.0000
  17 F= -.14056541E+04 E0= -.14056489E+04  d E =-.140565E+04  mag=     1.0000
  18 F= -.14045189E+04 E0= -.14045139E+04  d E =-.140452E+04  mag=     1.0000
  19 F= -.14056891E+04 E0= -.14056840E+04  d E =-.140569E+04  mag=     1.0000
  20 F= -.14057006E+04 E0= -.14056953E+04  d E =-.140570E+04  mag=     1.0000
  21 F= -.14058489E+04 E0= -.14058435E+04  d E =-.140585E+04  mag=     1.0000
  22 F= -.14059363E+04 E0= -.14059310E+04  d E =-.140594E+04  mag=     1.0000
  23 F= -.14060759E+04 E0= -.14060706E+04  d E =-.140608E+04  mag=     1.0000
  24 F= -.14061740E+04 E0= -.14061686E+04  d E =-.140617E+04  mag=     1.0000
  25 F= -.14062450E+04 E0= -.14062396E+04  d E =-.140624E+04  mag=     1.0000
  26 F= -.14063269E+04 E0= -.14063215E+04  d E =-.140633E+04  mag=     1.0000
  27 F= -.14063528E+04 E0= -.14063476E+04  d E =-.140635E+04  mag=     1.0000
  28 F= -.14064181E+04 E0= -.14064128E+04  d E =-.140642E+04  mag=     1.0000
  29 F= -.14063756E+04 E0= -.14063701E+04  d E =-.140638E+04  mag=     1.0000
  30 F= -.14064467E+04 E0= -.14064413E+04  d E =-.140645E+04  mag=     1.0000
  31 F= -.14064277E+04 E0= -.14064224E+04  d E =-.140643E+04  mag=     1.0000
  32 F= -.14062896E+04 E0= -.14062844E+04  d E =-.140629E+04  mag=     1.0000
  33 F= -.14064716E+04 E0= -.14064663E+04  d E =-.140647E+04  mag=     1.0000
  34 F= -.14064066E+04 E0= -.14064014E+04  d E =-.140641E+04  mag=     1.0000
  35 F= -.14064833E+04 E0= -.14064781E+04  d E =-.140648E+04  mag=     1.0000
  36 F= -.14064811E+04 E0= -.14064760E+04  d E =-.140648E+04  mag=     1.0000
  37 F= -.14064794E+04 E0= -.14064741E+04  d E =-.140648E+04  mag=     1.0000
  38 F= -.14057312E+04 E0= -.14057256E+04  d E =-.140573E+04  mag=     1.0000
  39 F= -.14062867E+04 E0= -.14062812E+04  d E =-.140629E+04  mag=     1.0000
  40 F= -.14060065E+04 E0= -.14060009E+04  d E =-.140601E+04  mag=     1.0000
  41 F= -.14063433E+04 E0= -.14063378E+04  d E =-.140634E+04  mag=     1.0000
  42 F= -.14060846E+04 E0= -.14060790E+04  d E =-.140608E+04  mag=     1.0000
   1 F= -.14063694E+04 E0= -.14063637E+04  d E =-.112315E-01  mag=     1.0000
   1 F= -.14064848E+04 E0= -.14064797E+04  d E =-.102702E-01  mag=     1.0000

       N       E                     dE             d eps       ncg     rms          rms(c)
DAV:   1    -0.140649047724E+04   -0.14065E+04   -0.82748E-03  1040   0.143E-01    0.248E+00
DAV:   2    -0.140647914474E+04    0.11333E-01   -0.33785E-03   880   0.121E-01    0.530E-01
DAV:   3    -0.140648554992E+04   -0.64052E-02   -0.12368E-03   832   0.737E-02    0.802E-01
DAV:   4    -0.140648484276E+04    0.70716E-03   -0.36604E-04   776   0.418E-02
   1 F= -.14064848E+04 E0= -.14064797E+04  d E =-.102702E-01  mag=     1.0000

  free  energy   TOTEN  =     -1406.48484276 eV
  energy  without entropy=    -1406.47457257  energy(sigma->0) =    -1406.47970766
```

It has 1 electron more than the nominal charges would give. It started from the perfect crystal's positions, with the bonds round one or two ions bent to hold the extra charge, slightly shaken. In 45 steps F fell by 4.18 eV, E0 ended at −1406.4797 eV, and the largest force ended at 0.182 eV/Å. The cell's moment is 1.00 μB. The relaxation and the second sampling of k took 404 min of wall time on 16 CPU cores.

Its atoms are F 1 to 48, Ga 49 to 55, Rh 56 to 63 and Tl 64 to 79. These are the relaxed atoms nearest to the defect, and any others that moved far or hold much spin, with the moments that VASP found in their spheres.

| Atom | From the defect (Å) | Offset x, y, z (Å) | Moved (Å) | Moment (μB) |
|---|---|---|---|---|
| F25 | 1.72 | 0.71 −1.50 −0.46 | 0.40 | 0.01 |
| F2 | 1.73 | −0.77 1.47 0.48 | 0.35 | 0.01 |
| F42 | 2.29 | 0.06 0.67 −2.19 | 0.41 | 0.01 |
| F33 | 2.30 | 2.06 0.43 0.93 | 0.83 | 0.00 |
| F17 | 2.31 | −0.12 −0.64 2.21 | 0.40 | 0.02 |
| F10 | 2.37 | −2.13 −0.42 −0.94 | 0.89 | 0.00 |
| Tl68 | 2.85 | −1.87 −2.01 0.76 | 1.02 | 0.00 |
| Tl77 | 2.86 | 1.89 1.99 −0.80 | 1.03 | 0.00 |
| Tl76 | 3.30 | 2.39 −1.91 1.25 | 1.23 | 0.00 |
| Tl69 | 3.33 | −2.41 1.91 −1.27 | 1.22 | 0.00 |
| Rh57 | 3.45 | −0.97 2.62 2.03 | 0.13 | 0.33 |
| Rh60 | 3.47 | 0.95 −2.65 −2.02 | 0.13 | 0.18 |
| Rh59 | 3.58 | 0.02 −0.85 −3.48 | 0.10 | 0.23 |
| Rh62 | 3.58 | −0.05 0.87 3.47 | 0.09 | 0.42 |
| Tl64 | 6.54 | −2.49 5.29 −2.94 | 0.31 | 0.00 |

VASP's levels round the last filled one were these, in eV.

```
 spin component 1
 k-point     1 :       0.2300    0.2700    0.2920
  band No.  band energies     occupation
    350       2.9661      1.00000
    351       3.0315      1.00000
    352       3.1145      1.00000
    353       3.1339      1.00000
    354       3.1935      1.00000
    355       3.2216      1.00000
    356       4.1341      0.00000
    357       4.1996      0.00000
    358       4.4013      0.00000
    359       4.4919      0.00000
    360       4.9150      0.00000
    361       5.0391      0.00000
 spin component 2
 k-point     1 :       0.2300    0.2700    0.2920
  band No.  band energies     occupation
    349       3.0459      1.00000
    350       3.1018      1.00000
    351       3.1388      1.00000
    352       3.1714      1.00000
    353       3.1976      1.00000
    354       3.4669      0.66781
    355       3.4792      0.33219
    356       4.2044      0.00000
    357       4.2614      0.00000
    358       4.4486      0.00000
    359       4.5273      0.00000
    360       4.9775      0.00000
```

The mean potential at the atoms differs from the perfect cell's so that +0.124 eV is added to each, and the perfect cell's highest filled level, 3.460 eV, is taken away. The shares are from VASP's projections on the atoms.

| Spin | Band | Level (eV) | Filling | Atoms spanned | Largest shares |
|---|---|---|---|---|---|
| up | 355 | −0.11 | 1.00 | 3.8 | Rh58 36%, Rh61 32%, Rh63 13% |
| up | 356 | 0.80 | 0.00 | 8.7 | Rh57 20%, Rh58 19%, Rh61 14% |
| up | 357 | 0.86 | 0.00 | 9 | Rh60 21%, Rh63 16%, Rh56 15% |
| down | 354 | 0.13 | 0.67 | 2.5 | Rh59 49%, Rh60 39%, F42 3% |
| down | 355 | 0.14 | 0.33 | 2.5 | Rh62 49%, Rh57 39%, F17 3% |
| down | 356 | 0.87 | 0.00 | 11.4 | Rh57 14%, Rh60 13%, Rh58 10% |
| down | 357 | 0.92 | 0.00 | 11.5 | Rh60 15%, Rh57 14%, Rh56 10% |

Some of these orbitals are only partly filled, so a further distortion or another spin state could lower the energy.

VASP's potentials at the atoms were these, in eV.

```
       1 -81.1117       2 -80.2470       3 -80.7976       4 -80.6255       5 -81.6351
       6 -81.6245       7 -80.2424       8 -80.2830       9 -80.5181      10 -79.3998
      11 -80.4539      12 -80.2422      13 -81.3640      14 -81.3588      15 -81.0348
      16 -81.1459      17 -80.2169      18 -81.3170      19 -80.3632      20 -80.3683
      21 -80.4005      22 -80.3367      23 -80.4831      24 -80.4910      25 -80.1266
      26 -81.1298      27 -80.5855      28 -80.7691      29 -81.5159      30 -81.6319
      31 -80.2819      32 -80.1935      33 -79.5138      34 -80.5375      35 -80.2646
      36 -80.3578      37 -81.4734      38 -81.3954      39 -81.1638      40 -81.0325
      41 -81.3218      42 -80.0160      43 -80.4237      44 -80.3585      45 -80.3403
      46 -80.3456      47 -80.5090      48 -80.5176      49 -71.5837      50 -71.2100
      51 -71.6831      52 -71.3775      53 -71.2031      54 -71.6417      55 -71.3955
      56 -73.8752      57 -74.4422      58 -73.7193      59 -73.8574      60 -74.1206
      61 -73.9166      62 -74.1899      63 -73.7111      64 -91.5620      65 -91.3499
      66 -91.3282      67 -91.4312      68 -91.0044      69 -90.7684      70 -91.2889
      71 -91.6765      72 -91.3495      73 -91.5882      74 -91.3372      75 -91.6519
      76 -90.8287      77 -91.0150      78 -91.2821      79 -91.4511
```

The point-charge model gives +0.544 eV for the images. Beyond 5.55 Å the 34 far atoms' potentials differ from the model's by +0.087 V, with a scatter of 0.155 V. So E_corr = 0.544 − (−2)(0.087) = +0.719 eV.

E_defect − E_perfect = −1406.4797 − (−1429.0665) = 22.587 eV.

With the second sampling of k the same atoms gave this.

```
   1 F= -.14065051E+04 E0= -.14065001E+04  d E =-.100866E-01  mag=     1.0000
```

There the difference is −1406.5001 − (−1429.0803) = 22.580 eV. The error bar is √(0.007² + 0.309² + 0.006²), which is rounded to 0.31 eV.

Against the pure elements, with E_F = 0, E_f = 22.587 + (0.719) + (−11.032) + (−2)(2.542) = 7.19 ± 0.31 eV. It becomes 7.19 + (−4.29) = 2.90 eV when Tl-rich and 7.19 + (−4.38) = 2.81 eV when Tl-poor.

##### Charge −3

VASP printed this energy after each step of the relaxation, in eV, and then these last iterations.

```
   1 F= -.13982899E+04 E0= -.13982899E+04  d E =-.458649E-14  mag=     0.0000
   1 F= -.14011373E+04 E0= -.14011373E+04  d E =-.140114E+04  mag=    -0.0000
   2 F= -.14013595E+04 E0= -.14013595E+04  d E =-.140136E+04  mag=    -0.0000
   3 F= -.14016063E+04 E0= -.14016063E+04  d E =-.140161E+04  mag=     0.0000
   4 F= -.14016840E+04 E0= -.14016840E+04  d E =-.140168E+04  mag=    -0.0000
   5 F= -.14019504E+04 E0= -.14019504E+04  d E =-.140195E+04  mag=    -0.0000
   6 F= -.14022035E+04 E0= -.14022035E+04  d E =-.140220E+04  mag=    -0.0000
   7 F= -.14024438E+04 E0= -.14024438E+04  d E =-.140244E+04  mag=     0.0000
   8 F= -.14027122E+04 E0= -.14027122E+04  d E =-.140271E+04  mag=     0.0000
   9 F= -.14028576E+04 E0= -.14028576E+04  d E =-.140286E+04  mag=     0.0000
  10 F= -.14029399E+04 E0= -.14029399E+04  d E =-.140294E+04  mag=    -0.0000
  11 F= -.14029511E+04 E0= -.14029511E+04  d E =-.140295E+04  mag=     0.0000
  12 F= -.14029969E+04 E0= -.14029969E+04  d E =-.140300E+04  mag=     0.0000
  13 F= -.14029760E+04 E0= -.14029760E+04  d E =-.140298E+04  mag=     0.0000
  14 F= -.14030201E+04 E0= -.14030201E+04  d E =-.140302E+04  mag=     0.0000
  15 F= -.14030332E+04 E0= -.14030332E+04  d E =-.140303E+04  mag=     0.0000
  16 F= -.14030365E+04 E0= -.14030365E+04  d E =-.140304E+04  mag=     0.0000
  17 F= -.14030411E+04 E0= -.14030411E+04  d E =-.140304E+04  mag=     0.0000
  18 F= -.14023345E+04 E0= -.14023345E+04  d E =-.140233E+04  mag=    -0.0000
  19 F= -.14030362E+04 E0= -.14030362E+04  d E =-.140304E+04  mag=     0.0000
  20 F= -.14030371E+04 E0= -.14030371E+04  d E =-.140304E+04  mag=     0.0000
  21 F= -.14030440E+04 E0= -.14030440E+04  d E =-.140304E+04  mag=     0.0000
  22 F= -.14030361E+04 E0= -.14030361E+04  d E =-.140304E+04  mag=     0.0000
  23 F= -.14030475E+04 E0= -.14030475E+04  d E =-.140305E+04  mag=     0.0000
  24 F= -.14030430E+04 E0= -.14030430E+04  d E =-.140304E+04  mag=     0.0000
  25 F= -.14030502E+04 E0= -.14030502E+04  d E =-.140305E+04  mag=    -0.0000
  26 F= -.14030261E+04 E0= -.14030261E+04  d E =-.140303E+04  mag=    -0.0000
  27 F= -.14030524E+04 E0= -.14030524E+04  d E =-.140305E+04  mag=    -0.0000
  28 F= -.14030507E+04 E0= -.14030507E+04  d E =-.140305E+04  mag=     0.0000
  29 F= -.14030524E+04 E0= -.14030524E+04  d E =-.140305E+04  mag=     0.0000
  30 F= -.14030540E+04 E0= -.14030540E+04  d E =-.140305E+04  mag=     0.0000
  31 F= -.14030541E+04 E0= -.14030541E+04  d E =-.140305E+04  mag=    -0.0000
  32 F= -.14030536E+04 E0= -.14030536E+04  d E =-.140305E+04  mag=    -0.0000
   1 F= -.14030540E+04 E0= -.14030540E+04  d E =-.254596E-26  mag=    -0.0000

       N       E                     dE             d eps       ncg     rms          rms(c)
DAV:   1    -0.140305396064E+04   -0.14031E+04   -0.91805E-06   736   0.486E-03    0.417E-03
DAV:   2    -0.140305396113E+04   -0.48202E-06   -0.21549E-06   736   0.366E-03    0.386E-03
DAV:   3    -0.140305396124E+04   -0.11253E-06   -0.10972E-06   736   0.195E-03
   1 F= -.14030540E+04 E0= -.14030540E+04  d E =-.254596E-26  mag=    -0.0000

  free  energy   TOTEN  =     -1403.05396124 eV
  energy  without entropy=    -1403.05396124  energy(sigma->0) =    -1403.05396124
```

It has 2 electrons more than the nominal charges would give. It started from the perfect crystal's positions, with the bonds round one or two ions bent to hold the extra charge, slightly shaken. In 34 steps F fell by 4.76 eV, E0 ended at −1403.0540 eV, and the largest force ended at 0.147 eV/Å. The cell's moment is 0.00 μB. The relaxation and the second sampling of k took 87 min of wall time on 16 CPU cores.

Its atoms are F 1 to 48, Ga 49 to 55, Rh 56 to 63 and Tl 64 to 79. These are the relaxed atoms nearest to the defect, and any others that moved far or hold much spin, with the moments that VASP found in their spheres.

| Atom | From the defect (Å) | Offset x, y, z (Å) | Moved (Å) | Moment (μB) |
|---|---|---|---|---|
| F2 | 1.72 | −0.84 1.42 0.49 | 0.32 | 0.00 |
| F25 | 1.73 | 0.85 −1.43 −0.49 | 0.31 | 0.00 |
| F42 | 2.34 | 0.08 0.66 −2.24 | 0.45 | 0.00 |
| F17 | 2.34 | −0.07 −0.66 2.24 | 0.45 | 0.00 |
| Tl77 | 2.44 | 1.72 1.64 −0.59 | 1.45 | 0.00 |
| Tl68 | 2.45 | −1.71 −1.65 0.60 | 1.43 | 0.00 |
| F10 | 2.59 | −2.30 −0.15 −1.18 | 1.27 | 0.00 |
| F33 | 2.60 | 2.31 0.14 1.19 | 1.29 | 0.00 |
| Rh57 | 3.50 | −1.01 2.67 2.03 | 0.08 | 0.00 |
| Rh60 | 3.51 | 1.02 −2.67 −2.04 | 0.07 | 0.00 |
| Tl69 | 3.57 | −2.58 2.18 −1.14 | 0.88 | 0.00 |
| Tl76 | 3.57 | 2.58 −2.19 1.14 | 0.87 | 0.00 |
| Rh59 | 3.64 | 0.06 −0.86 −3.53 | 0.14 | 0.00 |
| Rh62 | 3.64 | −0.06 0.86 3.53 | 0.14 | 0.00 |

VASP's levels round the last filled one were these, in eV. The second spin's were the same.

```
 spin component 1
 k-point     1 :       0.2300    0.2700    0.2920
  band No.  band energies     occupation
    350       3.2793      1.00000
    351       3.2904      1.00000
    352       3.2986      1.00000
    353       3.3094      1.00000
    354       3.5022      1.00000
    355       3.5072      1.00000
    356       4.3726      0.00000
    357       4.4268      0.00000
    358       4.6089      0.00000
    359       4.7032      0.00000
    360       5.1139      0.00000
    361       5.1775      0.00000
```

The mean potential at the atoms differs from the perfect cell's so that +0.086 eV is added to each, and the perfect cell's highest filled level, 3.460 eV, is taken away. The shares are from VASP's projections on the atoms.

| Band | Level (eV) | Filling | Atoms spanned | Largest shares |
|---|---|---|---|---|
| 354 | 0.13 | 1.00 | 4.2 | Rh59 36%, Rh60 27%, Rh62 16% |
| 355 | 0.13 | 1.00 | 4.2 | Rh62 36%, Rh57 27%, Rh59 16% |
| 356 | 1.00 | 0.00 | 11.4 | Rh57 15%, Rh60 13%, Rh58 11% |

VASP's potentials at the atoms were these, in eV.

```
       1 -81.0627       2 -80.1344       3 -80.7820       4 -80.5748       5 -81.5940
       6 -81.5029       7 -80.2355       8 -80.3107       9 -80.5659      10 -79.3920
      11 -80.2940      12 -80.2603      13 -81.4263      14 -81.2744      15 -81.1025
      16 -81.1433      17 -79.9886      18 -81.2754      19 -80.4611      20 -80.3858
      21 -80.4100      22 -80.3660      23 -80.5487      24 -80.5136      25 -80.1401
      26 -81.0618      27 -80.5482      28 -80.7647      29 -81.5076      30 -81.6150
      31 -80.3225      32 -80.2643      33 -79.4207      34 -80.5894      35 -80.2739
      36 -80.3120      37 -81.2581      38 -81.4308      39 -81.1669      40 -81.0897
      41 -81.2783      42 -79.9856      43 -80.3897      44 -80.4402      45 -80.3742
      46 -80.3977      47 -80.5120      48 -80.5638      49 -71.5960      50 -71.2149
      51 -71.6523      52 -71.4347      53 -71.2380      54 -71.6596      55 -71.4329
      56 -73.7264      57 -73.7204      58 -73.5857      59 -73.4418      60 -73.7293
      61 -73.7224      62 -73.4463      63 -73.5774      64 -91.6001      65 -91.4302
      66 -91.3132      67 -91.3052      68 -91.0538      69 -90.9197      70 -91.4195
      71 -91.5833      72 -91.4091      73 -91.6232      74 -91.4184      75 -91.5813
      76 -90.9184      77 -91.0531      78 -91.3032      79 -91.3103
```

The point-charge model gives +1.225 eV for the images. Beyond 5.55 Å the 36 far atoms' potentials differ from the model's by +0.037 V, with a scatter of 0.164 V. So E_corr = 1.225 − (−3)(0.037) = +1.334 eV.

E_defect − E_perfect = −1403.0540 − (−1429.0665) = 26.013 eV.

With the second sampling of k the same atoms gave this.

```
   1 F= -.14030749E+04 E0= -.14030749E+04  d E =-.181216E-18  mag=    -0.0000
```

There the difference is −1403.0749 − (−1429.0803) = 26.005 eV. The error bar is √(0.007² + 0.491² + 0.006²), which is rounded to 0.49 eV.

Against the pure elements, with E_F = 0, E_f = 26.013 + (1.334) + (−11.032) + (−3)(2.542) = 8.69 ± 0.49 eV. It becomes 8.69 + (−4.29) = 4.40 eV when Tl-rich and 8.69 + (−4.38) = 4.31 eV when Tl-poor.

##### Its transition levels

Its lowest states cross where E_F = (8.69 − (7.19))/1 = 1.50 eV, from −2 to −3.

#### The Ga interstitial, from void 4

##### Charge +1

VASP printed this energy after each step of the relaxation, in eV, and then these last iterations.

```
   1 F= -.14436896E+04 E0= -.14436896E+04  d E =-.188890E-15
   1 F= -.14437656E+04 E0= -.14437656E+04  d E =-.144377E+04
   2 F= -.14438206E+04 E0= -.14438206E+04  d E =-.144382E+04
   3 F= -.14438556E+04 E0= -.14438556E+04  d E =-.144386E+04
   4 F= -.14438766E+04 E0= -.14438766E+04  d E =-.144388E+04
   5 F= -.14438823E+04 E0= -.14438823E+04  d E =-.144388E+04
   6 F= -.14438980E+04 E0= -.14438980E+04  d E =-.144390E+04
   7 F= -.14438983E+04 E0= -.14438983E+04  d E =-.144390E+04
   8 F= -.14439044E+04 E0= -.14439044E+04  d E =-.144390E+04
   9 F= -.14439023E+04 E0= -.14439023E+04  d E =-.144390E+04
  10 F= -.14439085E+04 E0= -.14439085E+04  d E =-.144391E+04
  11 F= -.14439084E+04 E0= -.14439084E+04  d E =-.144391E+04
  12 F= -.14439101E+04 E0= -.14439101E+04  d E =-.144391E+04
  13 F= -.14439086E+04 E0= -.14439086E+04  d E =-.144391E+04
  14 F= -.14439105E+04 E0= -.14439105E+04  d E =-.144391E+04
  15 F= -.14439085E+04 E0= -.14439085E+04  d E =-.144391E+04
  16 F= -.14439109E+04 E0= -.14439109E+04  d E =-.144391E+04
  17 F= -.14439099E+04 E0= -.14439099E+04  d E =-.144391E+04
   1 F= -.14439116E+04 E0= -.14439116E+04  d E =-.389022E-19

       N       E                     dE             d eps       ncg     rms          rms(c)
...
DAV:   3    -0.144392078673E+04    0.14615E-01   -0.61648E-02   848   0.749E-01    0.734E-01
DAV:   4    -0.144391156265E+04    0.92241E-02   -0.39693E-02   872   0.722E-01    0.339E-01
DAV:   5    -0.144391233053E+04   -0.76789E-03   -0.21480E-02  1024   0.382E-01    0.261E-01
DAV:   6    -0.144391173092E+04    0.59961E-03   -0.26853E-03   808   0.162E-01    0.160E-01
DAV:   7    -0.144391168056E+04    0.50367E-04   -0.44471E-03   824   0.195E-01    0.926E-02
DAV:   8    -0.144391160114E+04    0.79415E-04   -0.50490E-04   568   0.807E-02
   1 F= -.14439116E+04 E0= -.14439116E+04  d E =-.389022E-19

  free  energy   TOTEN  =     -1443.91160114 eV
  energy  without entropy=    -1443.91160114  energy(sigma->0) =    -1443.91160114
```

At this charge every ion could keep its nominal one. It started from PET-MAD's structure, slightly shaken. In 19 steps F fell by 0.22 eV, E0 ended at −1443.9116 eV, and the largest force ended at 0.036 eV/Å. Its electrons are even in number, and this run had no unpaired spins. The relaxation and the second sampling of k took 27 min of wall time on 16 CPU cores.

Its atoms are F 1 to 48, Ga 49 to 57, Rh 58 to 65 and Tl 66 to 81. These are the relaxed atoms nearest to the defect, and any others that moved far.

| Atom | From the defect (Å) | Offset x, y, z (Å) | Moved (Å) |
|---|---|---|---|
| Ga57 (the defect's) | 0.00 | 0.00 0.00 0.00 |  |
| F36 | 2.05 | −1.38 −0.78 −1.30 | 0.16 |
| F27 | 2.08 | 1.44 −0.09 −1.50 | 0.12 |
| F11 | 2.15 | 0.84 −1.97 0.15 | 0.11 |
| F31 | 2.89 | −2.74 −0.22 0.89 | 0.07 |
| F7 | 2.94 | 2.82 −0.31 0.80 | 0.14 |
| Tl78 | 2.95 | −0.91 2.51 1.26 | 1.88 |
| F34 | 3.02 | 0.57 2.82 −0.92 | 0.14 |
| Ga50 | 3.07 | 2.60 −1.50 −0.62 | 0.23 |
| Tl75 | 3.29 | −0.95 −1.52 2.76 | 0.07 |
| Ga54 | 3.44 | −3.10 −1.41 −0.51 | 0.06 |
| F25 | 3.49 | −2.48 2.29 −0.87 | 0.11 |
| F4 | 3.54 | −2.13 −2.79 0.44 | 0.05 |
| Tl76 | 3.62 | 1.69 0.82 3.09 | 0.08 |

These pairs are much closer than any of their kind in the perfect crystal: Ga–Ga at 3.07 Å.

VASP's levels round the last filled one were these, in eV.

```
 k-point     1 :       0.2300    0.2700    0.2920
  band No.  band energies     occupation
    361       3.5515      2.00000
    362       3.5666      2.00000
    363       3.5811      2.00000
    364       3.5956      2.00000
    365       3.6169      2.00000
    366       3.6806      2.00000
    367       4.6405      0.00000
    368       4.6797      0.00000
    369       4.8432      0.00000
    370       4.9179      0.00000
    371       5.2944      0.00000
    372       5.3712      0.00000
```

The mean potential at the atoms differs from the perfect cell's so that −0.126 eV is added to each, and the perfect cell's highest filled level, 3.460 eV, is taken away. The shares are from VASP's projections on the atoms.

| Band | Level (eV) | Filling | Atoms spanned | Largest shares |
|---|---|---|---|---|
| 366 | 0.09 | 1.00 | 2.5 | Rh65 48%, Rh58 41% |
| 367 | 1.05 | 0.00 | 10.9 | Rh58 17%, Rh61 13%, Rh62 12% |

VASP's potentials at the atoms were these, in eV.

```
       1 -80.9603       2 -81.0984       3 -80.4567       4 -80.3510       5 -81.2422
       6 -81.2300       7 -80.0014       8 -79.9862       9 -80.1575      10 -80.1894
      11 -81.0224      12 -80.4734      13 -81.0579      14 -81.0645      15 -80.6126
      16 -80.6717      17 -80.8744      18 -80.8007      19 -79.8077      20 -79.8155
      21 -80.1863      22 -80.2513      23 -80.0308      24 -80.0708      25 -81.0214
      26 -80.9821      27 -81.1124      28 -80.5604      29 -81.2071      30 -81.2339
      31 -79.8575      32 -79.8568      33 -80.2151      34 -80.1268      35 -80.2577
      36 -81.0735      37 -80.9847      38 -80.9823      39 -80.6062      40 -80.5835
      41 -80.8967      42 -80.8511      43 -79.8706      44 -79.9434      45 -80.2056
      46 -80.2164      47 -80.0682      48 -80.1943      49 -71.1484      50 -71.1764
      51 -71.2773      52 -70.8397      53 -71.1915      54 -70.9805      55 -71.3040
      56 -70.9021      57 -70.9138      58 -73.3573      59 -73.4562      60 -73.2598
      61 -73.3898      62 -73.4288      63 -73.4849      64 -73.3560      65 -73.2550
      66 -91.0209      67 -91.0186      68 -90.8921      69 -91.0686      70 -90.8447
      71 -90.8967      72 -90.7705      73 -91.0323      74 -90.9838      75 -90.9711
      76 -90.8882      77 -91.0351      78 -90.8499      79 -90.8415      80 -90.7164
      81 -91.2183
```

The point-charge model gives +0.136 eV for the images. Beyond 5.55 Å the 35 far atoms' potentials differ from the model's by −0.120 V, with a scatter of 0.054 V. So E_corr = 0.136 − (+1)(−0.120) = +0.256 eV.

E_defect − E_perfect = −1443.9116 − (−1429.0665) = −14.845 eV.

With the second sampling of k the same atoms gave this.

```
   1 F= -.14439151E+04 E0= -.14439151E+04  d E =-.330895E-26
```

There the difference is −1443.9151 − (−1429.0803) = −14.835 eV. The error bar is √(0.010² + 0.054² + 0.001²), which is rounded to 0.06 eV.

Against the pure elements, with E_F = 0, E_f = −14.845 + (0.256) − (−11.032) + (+1)(2.542) = −1.02 ± 0.06 eV. It becomes −1.02 − (−4.29) = 3.27 eV when Tl-rich and −1.02 − (−4.38) = 3.36 eV when Tl-poor.

##### Charge 0

VASP printed this energy after each step of the relaxation, in eV, and then these last iterations.

```
   1 F= -.14389148E+04 E0= -.14389131E+04  d E =-.330322E-02  mag=     1.0000
   1 F= -.14390941E+04 E0= -.14390917E+04  d E =-.143909E+04  mag=     1.0000
   2 F= -.14386485E+04 E0= -.14386468E+04  d E =-.143865E+04  mag=     1.0000
   3 F= -.14391958E+04 E0= -.14391934E+04  d E =-.143920E+04  mag=     1.0000
   4 F= -.14392378E+04 E0= -.14392354E+04  d E =-.143924E+04  mag=     1.0000
   5 F= -.14392066E+04 E0= -.14392041E+04  d E =-.143921E+04  mag=     1.0000
   6 F= -.14392733E+04 E0= -.14392708E+04  d E =-.143927E+04  mag=     1.0000
   7 F= -.14392544E+04 E0= -.14392519E+04  d E =-.143925E+04  mag=     1.0000
   8 F= -.14392801E+04 E0= -.14392777E+04  d E =-.143928E+04  mag=     1.0000
   9 F= -.14392731E+04 E0= -.14392704E+04  d E =-.143927E+04  mag=     1.0000
  10 F= -.14392856E+04 E0= -.14392831E+04  d E =-.143929E+04  mag=     1.0000
  11 F= -.14392636E+04 E0= -.14392612E+04  d E =-.143926E+04  mag=     1.0000
  12 F= -.14392977E+04 E0= -.14392951E+04  d E =-.143930E+04  mag=     1.0000
  13 F= -.14392887E+04 E0= -.14392860E+04  d E =-.143929E+04  mag=     1.0000
  14 F= -.14392977E+04 E0= -.14392951E+04  d E =-.143930E+04  mag=     1.0000
  15 F= -.14392884E+04 E0= -.14392856E+04  d E =-.143929E+04  mag=     1.0000
  16 F= -.14392945E+04 E0= -.14392916E+04  d E =-.143929E+04  mag=     1.0000
  17 F= -.14384781E+04 E0= -.14384781E+04  d E =-.143848E+04  mag=     1.0000
  18 F= -.14392332E+04 E0= -.14392317E+04  d E =-.143923E+04  mag=     1.0000
  19 F= -.14392953E+04 E0= -.14392933E+04  d E =-.143930E+04  mag=     1.0000
   1 F= -.14392979E+04 E0= -.14392964E+04  d E =-.299880E-02  mag=     1.0000

       N       E                     dE             d eps       ncg     rms          rms(c)
DAV:   1    -0.143929942018E+04   -0.14393E+04   -0.11634E-02   904   0.473E-02    0.102E+00
DAV:   2    -0.143929810872E+04    0.13115E-02   -0.79863E-04   824   0.370E-02    0.789E-01
DAV:   3    -0.143929794905E+04    0.15967E-03   -0.32038E-04   792   0.236E-02
   1 F= -.14392979E+04 E0= -.14392964E+04  d E =-.299880E-02  mag=     1.0000

  free  energy   TOTEN  =     -1439.29794905 eV
  energy  without entropy=    -1439.29495025  energy(sigma->0) =    -1439.29644965
```

It started from PET-MAD's structure, with the bonds round one or two ions bent to hold the extra charge, slightly shaken. In 21 steps F fell by 0.38 eV, E0 ended at −1439.2965 eV, and the largest force ended at 0.313 eV/Å. The cell's moment is 1.00 μB. The relaxation and the second sampling of k took 80 min of wall time on 16 CPU cores.

Its atoms are F 1 to 48, Ga 49 to 57, Rh 58 to 65 and Tl 66 to 81. These are the relaxed atoms nearest to the defect, and any others that moved far or hold much spin, with the moments that VASP found in their spheres.

| Atom | From the defect (Å) | Offset x, y, z (Å) | Moved (Å) | Moment (μB) |
|---|---|---|---|---|
| Ga57 (the defect's) | 0.00 | 0.00 0.00 0.00 |  | 0.00 |
| F27 | 2.05 | 1.38 −0.11 −1.52 | 0.15 | 0.00 |
| F36 | 2.05 | −1.39 −0.71 −1.34 | 0.18 | 0.00 |
| F11 | 2.14 | 0.82 −1.98 0.11 | 0.11 | 0.00 |
| F7 | 2.91 | 2.79 −0.33 0.74 | 0.17 | 0.00 |
| F31 | 2.91 | −2.78 −0.16 0.86 | 0.08 | 0.00 |
| Tl78 | 2.95 | −0.97 2.50 1.23 | 1.88 | 0.00 |
| F34 | 3.03 | 0.52 2.82 −0.95 | 0.14 | 0.00 |
| Ga50 | 3.05 | 2.55 −1.52 −0.68 | 0.24 | 0.00 |
| Tl75 | 3.28 | −1.00 −1.52 2.73 | 0.08 | 0.00 |
| F4 | 3.40 | −2.05 −2.69 0.35 | 0.17 | 0.02 |
| Ga54 | 3.42 | −3.09 −1.37 −0.55 | 0.08 | 0.00 |
| F25 | 3.52 | −2.50 2.30 −0.91 | 0.10 | 0.00 |
| Tl76 | 3.53 | 1.62 0.82 3.03 | 0.09 | 0.00 |
| Rh58 | 4.22 | 3.15 1.07 −2.60 | 0.04 | 0.10 |
| Rh63 | 5.61 | −3.84 −3.84 1.42 | 0.05 | 0.52 |
| Rh64 | 6.54 | −3.63 4.65 2.82 | 0.05 | 0.27 |

These pairs are much closer than any of their kind in the perfect crystal: Ga–Ga at 3.05 Å.

VASP's levels round the last filled one were these, in eV.

```
 spin component 1
 k-point     1 :       0.2300    0.2700    0.2920
  band No.  band energies     occupation
    362       3.6758      1.00000
    363       3.7656      1.00000
    364       3.8028      1.00000
    365       3.8393      1.00000
    366       3.8648      1.00000
    367       4.5459      0.94824
    368       4.5919      0.05176
    369       4.8422      0.00000
    370       4.9428      0.00000
    371       5.3919      0.00000
    372       5.4562      0.00000
    373       5.5131      0.00000
 spin component 2
 k-point     1 :       0.2300    0.2700    0.2920
  band No.  band energies     occupation
    361       3.6790      1.00000
    362       3.7148      1.00000
    363       3.8688      1.00000
    364       3.9078      1.00000
    365       3.9605      1.00000
    366       3.9812      1.00000
    367       4.7657      0.00000
    368       4.9456      0.00000
    369       5.0040      0.00000
    370       5.3667      0.00000
    371       5.4686      0.00000
    372       5.5185      0.00000
```

The mean potential at the atoms differs from the perfect cell's so that −0.155 eV is added to each, and the perfect cell's highest filled level, 3.460 eV, is taken away. The shares are from VASP's projections on the atoms.

| Spin | Band | Level (eV) | Filling | Atoms spanned | Largest shares |
|---|---|---|---|---|---|
| up | 363 | 0.15 | 1.00 | 4.3 | Rh64 33%, Rh59 22%, Rh60 21% |
| up | 364 | 0.19 | 1.00 | 3.3 | Rh64 41%, Rh59 34%, Rh60 10% |
| up | 365 | 0.22 | 1.00 | 2.9 | Rh60 44%, Rh63 39%, Rh64 6% |
| up | 366 | 0.25 | 1.00 | 4.3 | Rh64 27%, Rh60 25%, Rh63 25% |
| up | 367 | 0.93 | 0.95 | 5.4 | Rh63 32%, Rh64 26%, Rh59 7% |
| up | 368 | 0.98 | 0.05 | 6.8 | Rh58 26%, Rh61 21%, Rh62 13% |
| down | 362 | 0.10 | 1.00 | 2.4 | Rh65 47%, Rh58 44% |
| down | 363 | 0.25 | 1.00 | 3.4 | Rh64 44%, Rh59 27%, Rh60 12% |
| down | 364 | 0.29 | 1.00 | 2.7 | Rh64 49%, Rh59 35%, Rh60 5% |
| down | 365 | 0.35 | 1.00 | 3.2 | Rh63 42%, Rh60 34%, Rh64 10% |
| down | 366 | 0.37 | 1.00 | 3.1 | Rh63 42%, Rh60 36%, Rh64 10% |
| down | 367 | 1.15 | 0.00 | 6 | Rh62 24%, Rh58 23%, Rh61 17% |

The orbital that holds the electron, or part of it, spans 5.4 atoms and lies near the conduction band's edge, so the electron has gone to the band. From this start the defect doesn't localise that carrier, so this isn't counted as a charge state of its own. The carrier is taken as free, which leaves out any weaker binding.

##### Its transition levels

Only charge +1 counts as a state of its own, so no level is found.

#### The Ga-on-Tl antisite, on site Tl3

##### Charge 0

VASP printed this energy after each step of the relaxation, in eV, and then these last iterations.

```
   1 F= -.13873988E+04 E0= -.13873988E+04  d E =-.157934E-33
   1 F= -.13874221E+04 E0= -.13874221E+04  d E =-.138742E+04
   2 F= -.13874930E+04 E0= -.13874930E+04  d E =-.138749E+04
   3 F= -.13874859E+04 E0= -.13874859E+04  d E =-.138749E+04
   4 F= -.13875075E+04 E0= -.13875075E+04  d E =-.138751E+04
   5 F= -.13875031E+04 E0= -.13875031E+04  d E =-.138750E+04
   6 F= -.13875138E+04 E0= -.13875138E+04  d E =-.138751E+04
   7 F= -.13875115E+04 E0= -.13875115E+04  d E =-.138751E+04
   8 F= -.13875162E+04 E0= -.13875162E+04  d E =-.138752E+04
   9 F= -.13875134E+04 E0= -.13875134E+04  d E =-.138751E+04
  10 F= -.13875179E+04 E0= -.13875179E+04  d E =-.138752E+04
  11 F= -.13875169E+04 E0= -.13875169E+04  d E =-.138752E+04
  12 F= -.13875190E+04 E0= -.13875190E+04  d E =-.138752E+04
  13 F= -.13875178E+04 E0= -.13875178E+04  d E =-.138752E+04
   1 F= -.13875199E+04 E0= -.13875199E+04  d E =-.519389E-12

       N       E                     dE             d eps       ncg     rms          rms(c)
...
DAV:   3    -0.138752612697E+04    0.10488E-01   -0.47520E-02   872   0.718E-01    0.632E-01
DAV:   4    -0.138752072296E+04    0.54040E-02   -0.41283E-02   880   0.722E-01    0.337E-01
DAV:   5    -0.138752084186E+04   -0.11890E-03   -0.14482E-02   904   0.338E-01    0.271E-01
DAV:   6    -0.138752013105E+04    0.71082E-03   -0.24358E-03   736   0.159E-01    0.158E-01
DAV:   7    -0.138751998705E+04    0.14400E-03   -0.39839E-03   768   0.183E-01    0.879E-02
DAV:   8    -0.138751993749E+04    0.49562E-04   -0.55138E-04   560   0.782E-02
   1 F= -.13875199E+04 E0= -.13875199E+04  d E =-.519389E-12

  free  energy   TOTEN  =     -1387.51993749 eV
  energy  without entropy=    -1387.51993749  energy(sigma->0) =    -1387.51993749
```

At this charge every ion could keep its nominal one. It started from PET-MAD's structure, slightly shaken. In 15 steps F fell by 0.12 eV, E0 ended at −1387.5199 eV, and the largest force ended at 0.031 eV/Å. Its electrons are even in number, and this run had no unpaired spins. The relaxation and the second sampling of k took 19 min of wall time on 16 CPU cores.

Its atoms are F 1 to 48, Ga 49 to 57, Rh 58 to 65 and Tl 66 to 80. These are the relaxed atoms nearest to the defect, and any others that moved far.

| Atom | From the defect (Å) | Offset x, y, z (Å) | Moved (Å) |
|---|---|---|---|
| Ga57 (the defect's) | 0.00 | 0.00 0.00 0.00 | 0.25 |
| F44 | 2.10 | −0.74 1.61 −1.12 | 0.26 |
| Rh65 | 2.40 | 2.31 0.50 −0.40 | 0.28 |
| Rh62 | 2.41 | −1.90 −1.14 0.93 | 0.16 |
| F45 | 2.56 | −0.58 −1.26 −2.15 | 0.11 |
| F34 | 2.65 | 0.81 0.63 2.44 | 0.12 |
| Rh61 | 3.12 | −3.02 0.65 −0.43 | 0.04 |
| F38 | 3.17 | 2.30 −0.69 −2.07 | 0.19 |
| F25 | 3.27 | −1.94 −0.02 2.63 | 0.11 |
| F40 | 3.32 | 1.83 2.18 −1.72 | 0.10 |
| F18 | 3.38 | 2.55 1.94 1.06 | 0.16 |
| F29 | 3.42 | −2.19 −2.57 −0.53 | 0.07 |
| Tl66 | 3.44 | 0.57 −3.39 −0.24 | 0.16 |
| F27 | 3.60 | 1.84 −2.34 2.03 | 0.06 |

These pairs are much closer than any of their kind in the perfect crystal: Rh–Ga at 2.40 Å and Rh–Ga at 2.41 Å.

VASP's levels round the last filled one were these, in eV.

```
 k-point     1 :       0.2300    0.2700    0.2920
  band No.  band energies     occupation
    355       3.2684      2.00000
    356       3.2802      2.00000
    357       3.2900      2.00000
    358       3.3227      2.00000
    359       3.3454      2.00000
    360       3.3582      2.00000
    361       4.3586      0.00000
    362       4.4382      0.00000
    363       4.5576      0.00000
    364       4.6912      0.00000
    365       5.0582      0.00000
    366       5.1218      0.00000
```

The mean potential at the atoms differs from the perfect cell's so that +0.099 eV is added to each, and the perfect cell's highest filled level, 3.460 eV, is taken away. The shares are from VASP's projections on the atoms.

| Band | Level (eV) | Filling | Atoms spanned | Largest shares |
|---|---|---|---|---|
| 360 | 0.00 | 1.00 | 5.9 | Rh61 27%, Rh62 23%, Rh60 12% |
| 361 | 1.00 | 0.00 | 7.4 | Rh59 22%, Rh63 20%, Rh60 15% |

E_defect − E_perfect = −1387.5199 − (−1429.0665) = 41.547 eV.

With the second sampling of k the same atoms gave this.

```
   1 F= -.13875280E+04 E0= -.13875280E+04  d E =-.442004E-28
```

There the difference is −1387.5280 − (−1429.0803) = 41.552 eV. The error bar is √(0.006² + 0.002²), which is rounded to 0.01 eV.

Against the pure elements, with E_F = 0, E_f = 41.547 + (−52.815) − (−11.032) = −0.24 ± 0.01 eV. It becomes −0.24 + (−1.28) − (−4.29) = 2.77 eV when Tl-rich and −0.24 + (−1.38) − (−4.38) = 2.77 eV when Tl-poor.

##### Charge −1

VASP printed this energy after each step of the relaxation, in eV, and then these last iterations.

```
   1 F= -.13819016E+04 E0= -.13819002E+04  d E =-.285983E-02  mag=     1.0000
   1 F= -.13828593E+04 E0= -.13828586E+04  d E =-.138286E+04  mag=     1.0000
   2 F= -.13828296E+04 E0= -.13828291E+04  d E =-.138283E+04  mag=     1.0000
   3 F= -.13830408E+04 E0= -.13830403E+04  d E =-.138304E+04  mag=     1.0000
   4 F= -.13830287E+04 E0= -.13830286E+04  d E =-.138303E+04  mag=     1.0000
   5 F= -.13830817E+04 E0= -.13830816E+04  d E =-.138308E+04  mag=     1.0000
   6 F= -.13830460E+04 E0= -.13830457E+04  d E =-.138305E+04  mag=     1.0000
   7 F= -.13831122E+04 E0= -.13831120E+04  d E =-.138311E+04  mag=     1.0000
   8 F= -.13830925E+04 E0= -.13830922E+04  d E =-.138309E+04  mag=     1.0000
   9 F= -.13831283E+04 E0= -.13831281E+04  d E =-.138313E+04  mag=     1.0000
  10 F= -.13831141E+04 E0= -.13831138E+04  d E =-.138311E+04  mag=     1.0000
  11 F= -.13831465E+04 E0= -.13831462E+04  d E =-.138315E+04  mag=     1.0000
  12 F= -.13831517E+04 E0= -.13831515E+04  d E =-.138315E+04  mag=     1.0000
  13 F= -.13831739E+04 E0= -.13831738E+04  d E =-.138317E+04  mag=     1.0000
  14 F= -.13831863E+04 E0= -.13831862E+04  d E =-.138319E+04  mag=     1.0000
  15 F= -.13832075E+04 E0= -.13832075E+04  d E =-.138321E+04  mag=     1.0000
  16 F= -.13832145E+04 E0= -.13832145E+04  d E =-.138321E+04  mag=     1.0000
  17 F= -.13832324E+04 E0= -.13832324E+04  d E =-.138323E+04  mag=     1.0000
  18 F= -.13832286E+04 E0= -.13832286E+04  d E =-.138323E+04  mag=     1.0000
  19 F= -.13832413E+04 E0= -.13832413E+04  d E =-.138324E+04  mag=     1.0000
  20 F= -.13832382E+04 E0= -.13832382E+04  d E =-.138324E+04  mag=     1.0000
  21 F= -.13832449E+04 E0= -.13832449E+04  d E =-.138324E+04  mag=     1.0000
  22 F= -.13832361E+04 E0= -.13832361E+04  d E =-.138324E+04  mag=     1.0000
  23 F= -.13832481E+04 E0= -.13832481E+04  d E =-.138325E+04  mag=     1.0000
  24 F= -.13832213E+04 E0= -.13832213E+04  d E =-.138322E+04  mag=     1.0000
  25 F= -.13832508E+04 E0= -.13832508E+04  d E =-.138325E+04  mag=     1.0000
  26 F= -.13832474E+04 E0= -.13832474E+04  d E =-.138325E+04  mag=     1.0000
  27 F= -.13832512E+04 E0= -.13832512E+04  d E =-.138325E+04  mag=     1.0000
  28 F= -.13832401E+04 E0= -.13832401E+04  d E =-.138324E+04  mag=     1.0000
  29 F= -.13832529E+04 E0= -.13832529E+04  d E =-.138325E+04  mag=     1.0000
  30 F= -.13832523E+04 E0= -.13832523E+04  d E =-.138325E+04  mag=     1.0000
   1 F= -.13832531E+04 E0= -.13832531E+04  d E =-.178155E-11  mag=     1.0000

       N       E                     dE             d eps       ncg     rms          rms(c)
DAV:   1    -0.138325310376E+04   -0.13833E+04   -0.29833E-05   800   0.919E-03    0.177E-02
DAV:   2    -0.138325310424E+04   -0.47608E-06   -0.68800E-06   752   0.646E-03    0.166E-02
DAV:   3    -0.138325310402E+04    0.22323E-06   -0.37011E-06   752   0.327E-03
   1 F= -.13832531E+04 E0= -.13832531E+04  d E =-.178155E-11  mag=     1.0000

  free  energy   TOTEN  =     -1383.25310402 eV
  energy  without entropy=    -1383.25310402  energy(sigma->0) =    -1383.25310402
```

It has 1 electron more than the nominal charges would give. It started from the perfect crystal's positions, with the bonds round one or two ions bent to hold the extra charge, slightly shaken. In 32 steps F fell by 1.35 eV, E0 ended at −1383.2531 eV, and the largest force ended at 0.149 eV/Å. The cell's moment is 1.00 μB. The relaxation and the second sampling of k took 114 min of wall time on 16 CPU cores.

Its atoms are F 1 to 48, Ga 49 to 57, Rh 58 to 65 and Tl 66 to 80. These are the relaxed atoms nearest to the defect, and any others that moved far or hold much spin, with the moments that VASP found in their spheres.

| Atom | From the defect (Å) | Offset x, y, z (Å) | Moved (Å) | Moment (μB) |
|---|---|---|---|---|
| Ga57 (the defect's) | 0.00 | 0.00 0.00 0.00 | 0.27 | 0.00 |
| F44 | 2.12 | −0.63 1.69 −1.12 | 0.26 | 0.01 |
| Rh62 | 2.39 | −1.86 −1.21 0.90 | 0.21 | 0.00 |
| Rh65 | 2.40 | 2.33 0.41 −0.41 | 0.26 | −0.12 |
| F34 | 2.57 | 0.74 0.62 2.39 | 0.20 | 0.00 |
| F45 | 2.68 | −0.57 −1.33 −2.25 | 0.11 | 0.00 |
| Rh61 | 3.07 | −2.98 0.60 −0.46 | 0.07 | 0.35 |
| F38 | 3.20 | 2.28 −0.79 −2.10 | 0.20 | 0.00 |
| F25 | 3.25 | −1.92 −0.11 2.62 | 0.12 | 0.00 |
| F18 | 3.35 | 2.59 1.86 1.04 | 0.11 | 0.00 |
| F40 | 3.39 | 1.91 2.18 −1.76 | 0.05 | −0.01 |
| Tl66 | 3.41 | 0.58 −3.35 −0.24 | 0.28 | 0.00 |
| F29 | 3.45 | −2.18 −2.62 −0.59 | 0.11 | 0.00 |
| F42 | 3.61 | −2.82 1.96 1.11 | 0.09 | 0.00 |
| Rh58 | 3.80 | 3.42 −1.35 0.94 | 0.11 | 0.75 |

These pairs are much closer than any of their kind in the perfect crystal: Rh–Ga at 2.39 Å and Rh–Ga at 2.40 Å.

VASP's levels round the last filled one were these, in eV.

```
 spin component 1
 k-point     1 :       0.2300    0.2700    0.2920
  band No.  band energies     occupation
    356       3.3104      1.00000
    357       3.4882      1.00000
    358       3.5732      1.00000
    359       3.6196      1.00000
    360       3.6289      1.00000
    361       4.0944      1.00000
    362       4.3860      0.00000
    363       4.5728      0.00000
    364       4.7566      0.00000
    365       5.1015      0.00000
    366       5.1450      0.00000
    367       5.2213      0.00000
 spin component 2
 k-point     1 :       0.2300    0.2700    0.2920
  band No.  band energies     occupation
    355       3.3054      1.00000
    356       3.3119      1.00000
    357       3.6462      1.00000
    358       3.7012      1.00000
    359       3.7522      1.00000
    360       3.8184      1.00000
    361       4.3880      0.00000
    362       4.5783      0.00000
    363       4.7693      0.00000
    364       5.1272      0.00000
    365       5.1630      0.00000
    366       5.2253      0.00000
```

The mean potential at the atoms differs from the perfect cell's so that +0.067 eV is added to each, and the perfect cell's highest filled level, 3.460 eV, is taken away. The shares are from VASP's projections on the atoms.

| Spin | Band | Level (eV) | Filling | Atoms spanned | Largest shares |
|---|---|---|---|---|---|
| up | 358 | 0.18 | 1.00 | 2.3 | Rh61 54%, Rh62 39% |
| up | 359 | 0.23 | 1.00 | 3.1 | Rh61 48%, Rh62 26%, Rh65 11% |
| up | 360 | 0.24 | 1.00 | 2.4 | Rh65 49%, Rh58 42% |
| up | 361 | 0.70 | 1.00 | 3.6 | Rh58 41%, Rh61 32%, Tl69 7% |
| up | 362 | 0.99 | 0.00 | 5.8 | Rh59 28%, Rh60 20%, Rh63 19% |
| down | 357 | 0.25 | 1.00 | 4.1 | Rh61 38%, Rh65 19%, Rh58 19% |
| down | 358 | 0.31 | 1.00 | 2.2 | Rh61 59%, Rh62 34% |
| down | 359 | 0.36 | 1.00 | 4.1 | Rh61 30%, Rh58 27%, Rh65 23% |
| down | 360 | 0.42 | 1.00 | 2.2 | Rh58 55%, Rh65 40% |
| down | 361 | 0.99 | 0.00 | 5.8 | Rh59 28%, Rh60 20%, Rh63 19% |

VASP's potentials at the atoms were these, in eV.

```
       1 -80.8799       2 -81.2574       3 -80.4492       4 -80.6538       5 -81.2797
       6 -81.5176       7 -80.1776       8 -80.1509       9 -80.3573      10 -80.3342
      11 -80.6390      12 -80.6098      13 -81.2608      14 -81.1295      15 -80.9451
      16 -80.8198      17 -81.0867      18 -80.9701      19 -80.3330      20 -79.9789
      21 -80.4351      22 -80.3248      23 -80.2342      24 -80.3326      25 -81.1933
      26 -81.3138      27 -80.4918      28 -80.7112      29 -81.5093      30 -81.6064
      31 -80.1529      32 -80.0877      33 -80.4456      34 -80.2843      35 -80.5419
      36 -80.4306      37 -81.2775      38 -81.2117      39 -80.9346      40 -80.8876
      41 -81.0616      42 -80.8982      43 -80.2096      44 -80.6532      45 -80.4753
      46 -80.4643      47 -80.2554      48 -80.3462      49 -71.3612      50 -71.1760
      51 -71.5353      52 -71.1638      53 -71.4063      54 -71.1284      55 -71.6151
      56 -71.2636      57 -70.9349      58 -72.9337      59 -73.8261      60 -73.6096
      61 -72.9043      62 -73.4340      63 -73.7689      64 -73.5580      65 -73.3046
      66 -91.2248      67 -91.4083      68 -91.2035      69 -90.8857      70 -91.1762
      71 -91.2585      72 -91.1980      73 -91.4589      74 -91.3613      75 -91.3754
      76 -91.2483      77 -91.1098      78 -91.2144      79 -91.1145      80 -91.4428
```

The point-charge model gives +0.136 eV for the images. Beyond 5.55 Å the 32 far atoms' potentials differ from the model's by +0.085 V, with a scatter of 0.049 V. So E_corr = 0.136 − (−1)(0.085) = +0.221 eV.

E_defect − E_perfect = −1383.2531 − (−1429.0665) = 45.813 eV.

With the second sampling of k the same atoms gave this.

```
   1 F= -.13832673E+04 E0= -.13832673E+04  d E =-.275178E-19  mag=     1.0000
```

There the difference is −1383.2673 − (−1429.0803) = 45.813 eV. The error bar is √(0.000² + 0.049² + 0.006²), which is rounded to 0.05 eV.

Against the pure elements, with E_F = 0, E_f = 45.813 + (0.221) + (−52.815) − (−11.032) + (−1)(2.542) = 1.71 ± 0.05 eV. It becomes 1.71 + (−1.28) − (−4.29) = 4.71 eV when Tl-rich and 1.71 + (−1.38) − (−4.38) = 4.71 eV when Tl-poor.

##### Charge −2

VASP printed this energy after each step of the relaxation, in eV, and then these last iterations.

```
   1 F= -.13772154E+04 E0= -.13772130E+04  d E =-.480593E-02  mag=     0.2573
   1 F= -.13783768E+04 E0= -.13783745E+04  d E =-.137838E+04  mag=     0.1842
   2 F= -.13781932E+04 E0= -.13781932E+04  d E =-.137819E+04  mag=    -0.0000
   3 F= -.13786601E+04 E0= -.13786601E+04  d E =-.137866E+04  mag=     0.0000
   4 F= -.13785266E+04 E0= -.13785266E+04  d E =-.137853E+04  mag=    -0.0000
   5 F= -.13788183E+04 E0= -.13788183E+04  d E =-.137882E+04  mag=    -0.0000
   6 F= -.13787898E+04 E0= -.13787898E+04  d E =-.137879E+04  mag=    -0.0000
   7 F= -.13788922E+04 E0= -.13788922E+04  d E =-.137889E+04  mag=     0.0000
   8 F= -.13788849E+04 E0= -.13788849E+04  d E =-.137888E+04  mag=    -0.0000
   9 F= -.13789473E+04 E0= -.13789473E+04  d E =-.137895E+04  mag=    -0.0000
  10 F= -.13789528E+04 E0= -.13789528E+04  d E =-.137895E+04  mag=    -0.0000
  11 F= -.13789732E+04 E0= -.13789732E+04  d E =-.137897E+04  mag=    -0.0000
  12 F= -.13789777E+04 E0= -.13789777E+04  d E =-.137898E+04  mag=    -0.0000
  13 F= -.13789883E+04 E0= -.13789883E+04  d E =-.137899E+04  mag=    -0.0000
  14 F= -.13789930E+04 E0= -.13789930E+04  d E =-.137899E+04  mag=    -0.0000
  15 F= -.13789983E+04 E0= -.13789983E+04  d E =-.137900E+04  mag=    -0.0000
  16 F= -.13789909E+04 E0= -.13789909E+04  d E =-.137899E+04  mag=    -0.0000
  17 F= -.13790018E+04 E0= -.13790018E+04  d E =-.137900E+04  mag=    -0.0000
  18 F= -.13789910E+04 E0= -.13789910E+04  d E =-.137899E+04  mag=     0.0000
  19 F= -.13790074E+04 E0= -.13790074E+04  d E =-.137901E+04  mag=    -0.0000
  20 F= -.13790024E+04 E0= -.13790024E+04  d E =-.137900E+04  mag=    -0.0000
  21 F= -.13790095E+04 E0= -.13790095E+04  d E =-.137901E+04  mag=    -0.0000
  22 F= -.13790079E+04 E0= -.13790079E+04  d E =-.137901E+04  mag=    -0.0000
  23 F= -.13790126E+04 E0= -.13790126E+04  d E =-.137901E+04  mag=    -0.0000
  24 F= -.13789964E+04 E0= -.13789964E+04  d E =-.137900E+04  mag=    -0.0000
  25 F= -.13790138E+04 E0= -.13790138E+04  d E =-.137901E+04  mag=    -0.0000
  26 F= -.13790138E+04 E0= -.13790138E+04  d E =-.137901E+04  mag=    -0.0000
  27 F= -.13790119E+04 E0= -.13790119E+04  d E =-.137901E+04  mag=    -0.0000
  28 F= -.13790074E+04 E0= -.13790074E+04  d E =-.137901E+04  mag=    -0.0000
   1 F= -.13790078E+04 E0= -.13790078E+04  d E =-.153160E-22  mag=    -0.0000

       N       E                     dE             d eps       ncg     rms          rms(c)
DAV:   1    -0.137900784805E+04   -0.13790E+04   -0.36377E-05   776   0.155E-02    0.147E-02
DAV:   2    -0.137900784784E+04    0.20958E-06   -0.97026E-06   760   0.801E-03    0.145E-02
DAV:   3    -0.137900784812E+04   -0.27945E-06   -0.49925E-06   752   0.457E-03
   1 F= -.13790078E+04 E0= -.13790078E+04  d E =-.153160E-22  mag=    -0.0000

  free  energy   TOTEN  =     -1379.00784812 eV
  energy  without entropy=    -1379.00784812  energy(sigma->0) =    -1379.00784812
```

It has 2 electrons more than the nominal charges would give. It started from the perfect crystal's positions, with the bonds round one or two ions bent to hold the extra charge, slightly shaken. In 30 steps F fell by 1.79 eV, E0 ended at −1379.0078 eV, and the largest force ended at 0.148 eV/Å. The cell's moment is 0.00 μB. The relaxation and the second sampling of k took 111 min of wall time on 16 CPU cores.

Its atoms are F 1 to 48, Ga 49 to 57, Rh 58 to 65 and Tl 66 to 80. These are the relaxed atoms nearest to the defect, and any others that moved far or hold much spin, with the moments that VASP found in their spheres.

| Atom | From the defect (Å) | Offset x, y, z (Å) | Moved (Å) | Moment (μB) |
|---|---|---|---|---|
| Ga57 (the defect's) | 0.00 | 0.00 0.00 0.00 | 0.25 | −0.01 |
| F34 | 2.24 | 0.63 0.66 2.04 | 0.15 | 0.00 |
| Rh62 | 2.37 | −1.95 −1.20 0.63 | 0.33 | 0.96 |
| F44 | 2.37 | −1.02 1.71 −1.29 | 0.32 | 0.00 |
| Rh65 | 2.38 | 2.20 0.58 −0.70 | 0.13 | 0.06 |
| F45 | 3.10 | −0.78 −1.57 −2.56 | 0.22 | 0.00 |
| F38 | 3.19 | 2.04 −0.63 −2.37 | 0.17 | 0.00 |
| Rh61 | 3.24 | −3.10 0.60 −0.72 | 0.15 | −0.17 |
| F18 | 3.26 | 2.45 2.02 0.75 | 0.04 | 0.00 |
| F27 | 3.28 | 1.64 −2.29 1.70 | 0.07 | 0.00 |
| Tl66 | 3.29 | 0.26 −3.23 −0.58 | 0.33 | 0.00 |
| F40 | 3.36 | 1.57 2.17 −2.03 | 0.11 | 0.00 |
| Rh58 | 3.59 | 3.33 −1.20 0.65 | 0.06 | 0.04 |
| F25 | 3.63 | −2.50 −0.19 2.62 | 0.39 | 0.04 |
| F48 | 4.09 | −0.28 1.37 −3.85 | 0.42 | 0.00 |
| F43 | 5.51 | 0.86 3.77 −3.93 | 0.36 | −0.01 |
| Rh63 | 6.31 | 1.13 4.18 4.59 | 0.03 | −0.19 |
| Rh60 | 6.70 | 2.05 2.27 5.96 | 0.11 | −0.24 |
| Rh64 | 7.40 | −3.43 2.37 6.11 | 0.09 | 0.13 |
| Rh59 | 7.47 | 2.95 −3.19 −6.07 | 0.08 | −0.65 |

These pairs are much closer than any of their kind in the perfect crystal: Rh–Ga at 2.37 Å and Rh–Ga at 2.38 Å.

VASP's levels round the last filled one were these, in eV.

```
 spin component 1
 k-point     1 :       0.2300    0.2700    0.2920
  band No.  band energies     occupation
    356       3.4544      1.00000
    357       3.6218      1.00000
    358       3.6398      1.00000
    359       3.7187      1.00000
    360       3.7230      1.00000
    361       3.7710      1.00000
    362       4.5393      0.00000
    363       4.7148      0.00000
    364       4.9900      0.00000
    365       5.1377      0.00000
    366       5.2798      0.00000
    367       5.4515      0.00000
 spin component 2
 k-point     1 :       0.2300    0.2700    0.2920
  band No.  band energies     occupation
    356       3.5388      1.00000
    357       3.5712      1.00000
    358       3.5818      1.00000
    359       3.6378      1.00000
    360       3.6555      1.00000
    361       4.0696      1.00000
    362       4.5334      0.00000
    363       4.5871      0.00000
    364       5.0212      0.00000
    365       5.1690      0.00000
    366       5.3150      0.00000
    367       5.3547      0.00000
```

The mean potential at the atoms differs from the perfect cell's so that +0.040 eV is added to each, and the perfect cell's highest filled level, 3.460 eV, is taken away. The shares are from VASP's projections on the atoms.

| Spin | Band | Level (eV) | Filling | Atoms spanned | Largest shares |
|---|---|---|---|---|---|
| up | 357 | 0.20 | 1.00 | 5.9 | Rh62 35%, Rh64 11%, Rh65 10% |
| up | 358 | 0.22 | 1.00 | 6 | Rh64 26%, Rh59 23%, Rh62 14% |
| up | 359 | 0.30 | 1.00 | 3.2 | Rh60 45%, Rh63 30%, Rh59 10% |
| up | 360 | 0.30 | 1.00 | 3.3 | Rh59 42%, Rh64 34%, Rh60 11% |
| up | 361 | 0.35 | 1.00 | 3.4 | Rh60 44%, Rh63 27%, Rh59 14% |
| up | 362 | 1.12 | 0.00 | 4.2 | Rh58 34%, Rh61 33%, Rh62 6% |
| down | 356 | 0.12 | 1.00 | 3.6 | Rh62 40%, Rh61 31%, Rh65 12% |
| down | 357 | 0.15 | 1.00 | 2.5 | Rh64 49%, Rh59 39% |
| down | 358 | 0.16 | 1.00 | 2.5 | Rh60 52%, Rh63 36% |
| down | 359 | 0.22 | 1.00 | 2.4 | Rh60 56%, Rh63 33%, Rh59 4% |
| down | 360 | 0.24 | 1.00 | 2.4 | Rh62 54%, Rh61 36% |
| down | 361 | 0.65 | 1.00 | 4.4 | Rh59 36%, Rh60 28%, Rh63 12% |
| down | 362 | 1.11 | 0.00 | 7.8 | Rh58 24%, Rh61 19%, Rh63 12% |

An extra carrier sits on Rh59, 7.5 Å away, so this state is a polaron at a distance from the defect, and a nearer ion might bind it more strongly.

VASP's potentials at the atoms were these, in eV.

```
       1 -81.2978       2 -80.9935       3 -80.4356       4 -80.5557       5 -81.5101
       6 -81.3811       7 -80.1967       8 -80.1407       9 -80.3990      10 -80.3841
      11 -80.6253      12 -80.6264      13 -81.0979      14 -81.2275      15 -80.8508
      16 -80.7870      17 -80.9792      18 -81.1603      19 -80.1381      20 -80.1771
      21 -80.4281      22 -80.3352      23 -80.2522      24 -80.3281      25 -80.5643
      26 -81.2887      27 -80.7061      28 -80.4885      29 -80.8856      30 -81.4650
      31 -80.1260      32 -80.1524      33 -80.3699      34 -80.8045      35 -80.4372
      36 -80.6726      37 -81.2121      38 -81.2430      39 -80.8599      40 -80.9604
      41 -81.0815      42 -80.9894      43 -80.0321      44 -80.5110      45 -80.2865
      46 -80.4561      47 -80.3058      48 -80.3259      49 -71.5422      50 -71.2082
      51 -71.5733      52 -71.1664      53 -71.2998      54 -71.1689      55 -71.4841
      56 -71.2311      57 -70.7028      58 -73.6275      59 -73.0612      60 -72.9294
      61 -73.4763      62 -72.9618      63 -73.3832      64 -73.2347      65 -73.3357
      66 -91.2306      67 -91.3490      68 -91.2716      69 -91.3784      70 -91.3247
      71 -91.2260      72 -91.1714      73 -91.0157      74 -91.3680      75 -91.3032
      76 -91.2778      77 -91.2338      78 -91.2393      79 -91.2665      80 -91.2810
```

The point-charge model gives +0.544 eV for the images. Beyond 5.55 Å the 27 far atoms' potentials differ from the model's by −0.106 V, with a scatter of 0.224 V. So E_corr = 0.544 − (−2)(−0.106) = +0.333 eV.

E_defect − E_perfect = −1379.0078 − (−1429.0665) = 50.059 eV.

With the second sampling of k the same atoms gave this.

```
   1 F= -.13790251E+04 E0= -.13790251E+04  d E =-.174189E-14  mag=    -0.0000
```

There the difference is −1379.0251 − (−1429.0803) = 50.055 eV. The error bar is √(0.003² + 0.448² + 0.012²), which is rounded to 0.45 eV.

Against the pure elements, with E_F = 0, E_f = 50.059 + (0.333) + (−52.815) − (−11.032) + (−2)(2.542) = 3.53 ± 0.45 eV. It becomes 3.53 + (−1.28) − (−4.29) = 6.53 eV when Tl-rich and 3.53 + (−1.38) − (−4.38) = 6.53 eV when Tl-poor.

##### Its transition levels

Its lowest states cross where E_F = (3.53 − (−0.24))/2 = 1.88 eV, from 0 to −2.

#### The Ga-on-Rh antisite, on site Rh1

##### Charge 0

VASP printed this energy after each step of the relaxation, in eV, and then these last iterations.

```
   1 F= -.14177847E+04 E0= -.14177845E+04  d E =-.391891E-03  mag=    -0.0129
   1 F= -.14182812E+04 E0= -.14182812E+04  d E =-.141828E+04  mag=     0.0000
   2 F= -.14184729E+04 E0= -.14184729E+04  d E =-.141847E+04  mag=     0.0000
   3 F= -.14184370E+04 E0= -.14184370E+04  d E =-.141844E+04  mag=     0.0000
   4 F= -.14185664E+04 E0= -.14185664E+04  d E =-.141857E+04  mag=     0.0000
   5 F= -.14185775E+04 E0= -.14185775E+04  d E =-.141858E+04  mag=     0.0000
   6 F= -.14186001E+04 E0= -.14186001E+04  d E =-.141860E+04  mag=     0.0000
   7 F= -.14185990E+04 E0= -.14185990E+04  d E =-.141860E+04  mag=     0.0000
   8 F= -.14186197E+04 E0= -.14186197E+04  d E =-.141862E+04  mag=     0.0000
   9 F= -.14186057E+04 E0= -.14186057E+04  d E =-.141861E+04  mag=     0.0000
  10 F= -.14186301E+04 E0= -.14186301E+04  d E =-.141863E+04  mag=     0.0000
  11 F= -.14186313E+04 E0= -.14186313E+04  d E =-.141863E+04  mag=     0.0000
  12 F= -.14186377E+04 E0= -.14186377E+04  d E =-.141864E+04  mag=     0.0000
  13 F= -.14181494E+04 E0= -.14181494E+04  d E =-.141815E+04  mag=    -0.0000
  14 F= -.14186373E+04 E0= -.14186373E+04  d E =-.141864E+04  mag=     0.0000
  15 F= -.14185805E+04 E0= -.14185805E+04  d E =-.141858E+04  mag=     0.0000
  16 F= -.14186380E+04 E0= -.14186380E+04  d E =-.141864E+04  mag=     0.0000
  17 F= -.14186373E+04 E0= -.14186373E+04  d E =-.141864E+04  mag=     0.0000
  18 F= -.14186455E+04 E0= -.14186455E+04  d E =-.141865E+04  mag=     0.0000
  19 F= -.14186199E+04 E0= -.14186199E+04  d E =-.141862E+04  mag=    -0.0000
  20 F= -.14186483E+04 E0= -.14186483E+04  d E =-.141865E+04  mag=    -0.0000
  21 F= -.14186476E+04 E0= -.14186476E+04  d E =-.141865E+04  mag=    -0.0000
  22 F= -.14186489E+04 E0= -.14186489E+04  d E =-.141865E+04  mag=    -0.0000
  23 F= -.14186023E+04 E0= -.14186023E+04  d E =-.141860E+04  mag=     0.0000
  24 F= -.14186469E+04 E0= -.14186469E+04  d E =-.141865E+04  mag=     0.0000
  25 F= -.14186477E+04 E0= -.14186477E+04  d E =-.141865E+04  mag=     0.0000
   1 F= -.14186486E+04 E0= -.14186486E+04  d E =-.178519E-25  mag=     0.0000

       N       E                     dE             d eps       ncg     rms          rms(c)
DAV:   1    -0.141864863251E+04   -0.14186E+04   -0.21296E-05   752   0.868E-03    0.105E-02
DAV:   2    -0.141864863408E+04   -0.15685E-05   -0.46763E-06   752   0.566E-03    0.992E-03
DAV:   3    -0.141864863421E+04   -0.12910E-06   -0.24643E-06   752   0.302E-03
   1 F= -.14186486E+04 E0= -.14186486E+04  d E =-.178519E-25  mag=     0.0000

  free  energy   TOTEN  =     -1418.64863421 eV
  energy  without entropy=    -1418.64863421  energy(sigma->0) =    -1418.64863421
```

It has 2 holes more than the nominal charges would give. It started from PET-MAD's structure, with the bonds round one or two ions bent to hold the extra charge, slightly shaken. In 27 steps F fell by 0.86 eV, E0 ended at −1418.6486 eV, and the largest force ended at 0.112 eV/Å. The cell's moment is 0.00 μB. The relaxation and the second sampling of k took 100 min of wall time on 16 CPU cores.

Its atoms are F 1 to 48, Ga 49 to 57, Rh 58 to 64 and Tl 65 to 80. These are the relaxed atoms nearest to the defect, and any others that moved far or hold much spin, with the moments that VASP found in their spheres.

| Atom | From the defect (Å) | Offset x, y, z (Å) | Moved (Å) | Moment (μB) |
|---|---|---|---|---|
| Ga57 (the defect's) | 0.00 | 0.00 0.00 0.00 | 0.45 | 0.00 |
| F3 | 1.95 | −1.35 −1.02 0.97 | 0.12 | 0.00 |
| F36 | 1.97 | 1.09 −1.38 0.90 | 0.53 | 0.00 |
| F25 | 2.02 | 0.30 1.03 1.72 | 0.24 | 0.00 |
| F29 | 2.14 | 0.02 −1.49 −1.54 | 0.26 | 0.00 |
| Rh61 | 2.34 | −0.61 1.76 −1.42 | 0.16 | 0.00 |
| Tl76 | 2.95 | 2.47 1.30 −0.96 | 0.23 | 0.00 |
| Ga54 | 3.12 | −0.30 −2.42 1.94 | 0.04 | 0.00 |
| F42 | 3.18 | −0.48 3.15 0.11 | 0.13 | 0.00 |
| F10 | 3.27 | −2.26 1.81 1.52 | 0.10 | 0.00 |
| F14 | 3.28 | −0.79 0.62 −3.12 | 0.15 | 0.00 |
| Ga53 | 3.38 | −0.68 2.66 1.97 | 0.11 | 0.00 |
| Tl68 | 3.47 | −3.11 1.20 −0.95 | 0.21 | 0.00 |
| Ga55 | 3.56 | 0.12 −1.05 −3.40 | 0.17 | 0.00 |

These pairs are much closer than any of their kind in the perfect crystal: Rh–Ga at 2.34 Å and Ga–Ga at 3.12 Å.

VASP's levels round the last filled one were these, in eV. The second spin's were the same.

```
 spin component 1
 k-point     1 :       0.2300    0.2700    0.2920
  band No.  band energies     occupation
    357       3.3798      1.00000
    358       3.4115      1.00000
    359       3.4324      1.00000
    360       3.6053      1.00000
    361       3.7627      1.00000
    362       3.8107      1.00000
    363       4.4849      0.00000
    364       4.6558      0.00000
    365       4.7319      0.00000
    366       5.1728      0.00000
    367       5.2571      0.00000
    368       5.2928      0.00000
```

The mean potential at the atoms differs from the perfect cell's so that +0.023 eV is added to each, and the perfect cell's highest filled level, 3.460 eV, is taken away. The shares are from VASP's projections on the atoms.

| Band | Level (eV) | Filling | Atoms spanned | Largest shares |
|---|---|---|---|---|
| 360 | 0.17 | 1.00 | 3.7 | Rh64 45%, Rh61 19%, Rh58 16% |
| 361 | 0.33 | 1.00 | 2.2 | Rh64 55%, Rh58 38% |
| 362 | 0.37 | 1.00 | 2.3 | Rh64 56%, Rh58 34%, Rh61 3% |
| 363 | 1.05 | 0.00 | 5.3 | Rh62 30%, Rh63 25%, Rh59 13% |

E_defect − E_perfect = −1418.6486 − (−1429.0665) = 10.418 eV.

With the second sampling of k the same atoms gave this.

```
   1 F= -.14186699E+04 E0= -.14186699E+04  d E =-.793340E-26  mag=    -0.0000
```

There the difference is −1418.6698 − (−1429.0803) = 10.410 eV. The error bar is √(0.007² + 0.003²), which is rounded to 0.01 eV.

Against the pure elements, with E_F = 0, E_f = 10.418 − (−11.032) + (−23.984) = −2.53 ± 0.01 eV. It becomes −2.53 − (−4.29) + (0.12) = 1.88 eV when Tl-rich and −2.53 − (−4.38) + (0.13) = 1.97 eV when Tl-poor.

##### Charge 0, another start, started with one Ga oxidised by two

VASP printed this energy after each step of the relaxation, in eV, and then these last iterations.

```
   1 F= -.13708666E+04 E0= -.13708666E+04  d E =-.111405E-04
   1 F= -.13944803E+04 E0= -.13944803E+04  d E =-.139448E+04
   2 F= -.14029313E+04 E0= -.14029312E+04  d E =-.140293E+04
   3 F= -.14095069E+04 E0= -.14095069E+04  d E =-.140951E+04
   4 F= -.14139373E+04 E0= -.14139373E+04  d E =-.141394E+04
   5 F= -.14160511E+04 E0= -.14160511E+04  d E =-.141605E+04
   6 F= -.14172075E+04 E0= -.14172075E+04  d E =-.141721E+04
   7 F= -.14172235E+04 E0= -.14172235E+04  d E =-.141722E+04
   8 F= -.14173971E+04 E0= -.14173971E+04  d E =-.141740E+04
   9 F= -.14176295E+04 E0= -.14176295E+04  d E =-.141763E+04
  10 F= -.14176943E+04 E0= -.14176943E+04  d E =-.141769E+04
  11 F= -.14180253E+04 E0= -.14180253E+04  d E =-.141803E+04
  12 F= -.14181346E+04 E0= -.14181346E+04  d E =-.141813E+04
  13 F= -.14181678E+04 E0= -.14181678E+04  d E =-.141817E+04
  14 F= -.14182150E+04 E0= -.14182150E+04  d E =-.141821E+04
  15 F= -.14182937E+04 E0= -.14182937E+04  d E =-.141829E+04
  16 F= -.14183495E+04 E0= -.14183495E+04  d E =-.141835E+04
  17 F= -.14183701E+04 E0= -.14183701E+04  d E =-.141837E+04
  18 F= -.14184138E+04 E0= -.14184138E+04  d E =-.141841E+04
  19 F= -.14184446E+04 E0= -.14184446E+04  d E =-.141844E+04
  20 F= -.14184773E+04 E0= -.14184773E+04  d E =-.141848E+04
  21 F= -.14184885E+04 E0= -.14184885E+04  d E =-.141849E+04
  22 F= -.14185056E+04 E0= -.14185056E+04  d E =-.141851E+04
  23 F= -.14185108E+04 E0= -.14185108E+04  d E =-.141851E+04
  24 F= -.14185230E+04 E0= -.14185230E+04  d E =-.141852E+04
  25 F= -.14185275E+04 E0= -.14185275E+04  d E =-.141853E+04
  26 F= -.14185358E+04 E0= -.14185358E+04  d E =-.141854E+04
  27 F= -.14185165E+04 E0= -.14185165E+04  d E =-.141852E+04
  28 F= -.14185423E+04 E0= -.14185423E+04  d E =-.141854E+04
  29 F= -.14184403E+04 E0= -.14184403E+04  d E =-.141844E+04
  30 F= -.14185499E+04 E0= -.14185499E+04  d E =-.141855E+04
  31 F= -.14185431E+04 E0= -.14185431E+04  d E =-.141854E+04
  32 F= -.14185546E+04 E0= -.14185546E+04  d E =-.141855E+04
  33 F= -.14185503E+04 E0= -.14185503E+04  d E =-.141855E+04
  34 F= -.14185638E+04 E0= -.14185638E+04  d E =-.141856E+04
  35 F= -.14184879E+04 E0= -.14184879E+04  d E =-.141849E+04
  36 F= -.14185707E+04 E0= -.14185707E+04  d E =-.141857E+04
  37 F= -.14185530E+04 E0= -.14185530E+04  d E =-.141855E+04
  38 F= -.14185756E+04 E0= -.14185756E+04  d E =-.141858E+04
  39 F= -.14185794E+04 E0= -.14185794E+04  d E =-.141858E+04
  40 F= -.14185773E+04 E0= -.14185773E+04  d E =-.141858E+04
  41 F= -.14185781E+04 E0= -.14185781E+04  d E =-.141858E+04
  42 F= -.14185841E+04 E0= -.14185841E+04  d E =-.141858E+04
  43 F= -.14185824E+04 E0= -.14185824E+04  d E =-.141858E+04
  44 F= -.14185830E+04 E0= -.14185830E+04  d E =-.141858E+04
  45 F= -.14185684E+04 E0= -.14185684E+04  d E =-.141857E+04
  46 F= -.14185894E+04 E0= -.14185894E+04  d E =-.141859E+04
  47 F= -.14184069E+04 E0= -.14184069E+04  d E =-.141841E+04
  48 F= -.14185915E+04 E0= -.14185915E+04  d E =-.141859E+04
  49 F= -.14185853E+04 E0= -.14185853E+04  d E =-.141859E+04
  50 F= -.14185919E+04 E0= -.14185919E+04  d E =-.141859E+04
  51 F= -.14182339E+04 E0= -.14182339E+04  d E =-.141823E+04
  52 F= -.14185959E+04 E0= -.14185959E+04  d E =-.141860E+04
  53 F= -.14185133E+04 E0= -.14185133E+04  d E =-.141851E+04
  54 F= -.14185938E+04 E0= -.14185938E+04  d E =-.141859E+04
  55 F= -.14185981E+04 E0= -.14185981E+04  d E =-.141860E+04
  56 F= -.14185217E+04 E0= -.14185217E+04  d E =-.141852E+04
  57 F= -.14185995E+04 E0= -.14185995E+04  d E =-.141860E+04
  58 F= -.14185975E+04 E0= -.14185975E+04  d E =-.141860E+04
  59 F= -.14186008E+04 E0= -.14186008E+04  d E =-.141860E+04
   1 F= -.14186014E+04 E0= -.14186014E+04  d E =-.499354E-23

       N       E                     dE             d eps       ncg     rms          rms(c)
DAV:   1    -0.141860144487E+04   -0.14186E+04   -0.18920E-05   376   0.641E-03    0.110E-02
DAV:   2    -0.141860144528E+04   -0.40419E-06   -0.35857E-06   376   0.445E-03    0.997E-03
DAV:   3    -0.141860144522E+04    0.54730E-07   -0.17916E-06   376   0.263E-03
   1 F= -.14186014E+04 E0= -.14186014E+04  d E =-.499354E-23

  free  energy   TOTEN  =     -1418.60144522 eV
  energy  without entropy=    -1418.60144522  energy(sigma->0) =    -1418.60144522
```

It has 2 holes more than the nominal charges would give. It started from the atoms of charge −1, with that cation's neighbours drawn in. In 61 steps F fell by 47.73 eV, E0 ended at −1418.6015 eV, and the largest force ended at 0.350 eV/Å. Its electrons are even in number, and this run had no unpaired spins. The relaxation and the second sampling of k took 107 min of wall time on 16 CPU cores.

Its atoms are F 1 to 48, Ga 49 to 57, Rh 58 to 64 and Tl 65 to 80. These are the relaxed atoms nearest to the defect, and any others that moved far.

| Atom | From the defect (Å) | Offset x, y, z (Å) | Moved (Å) |
|---|---|---|---|
| Ga57 (the defect's) | 0.00 | 0.00 0.00 0.00 | 0.44 |
| F3 | 1.96 | −1.37 −1.02 0.97 | 0.12 |
| F36 | 1.98 | 1.06 −1.42 0.89 | 0.51 |
| F25 | 2.02 | 0.29 0.98 1.74 | 0.28 |
| F29 | 2.13 | 0.01 −1.48 −1.53 | 0.26 |
| Rh61 | 2.35 | −0.63 1.77 −1.42 | 0.16 |
| Tl76 | 2.93 | 2.49 1.24 −0.92 | 0.17 |
| F42 | 3.10 | −0.29 3.09 0.16 | 0.20 |
| Ga54 | 3.12 | −0.33 −2.42 1.94 | 0.05 |
| F10 | 3.27 | −2.24 1.85 1.51 | 0.05 |
| F14 | 3.30 | −0.87 0.63 −3.13 | 0.21 |
| Ga53 | 3.38 | −0.64 2.65 2.00 | 0.12 |
| Tl68 | 3.47 | −3.12 1.20 −0.93 | 0.21 |
| Ga55 | 3.54 | 0.08 −1.03 −3.39 | 0.19 |

These pairs are much closer than any of their kind in the perfect crystal: Rh–Ga at 2.35 Å, Ga–Tl at 2.93 Å and Ga–Ga at 3.12 Å.

VASP's levels round the last filled one were these, in eV.

```
 k-point     1 :       0.2300    0.2700    0.2920
  band No.  band energies     occupation
    357       3.3838      2.00000
    358       3.4090      2.00000
    359       3.4383      2.00000
    360       3.5917      2.00000
    361       3.7464      2.00000
    362       3.7985      2.00000
    363       4.5048      0.00000
    364       4.6430      0.00000
    365       4.7273      0.00000
    366       5.1701      0.00000
    367       5.2594      0.00000
    368       5.2922      0.00000
```

The mean potential at the atoms differs from the perfect cell's so that +0.022 eV is added to each, and the perfect cell's highest filled level, 3.460 eV, is taken away. The shares are from VASP's projections on the atoms.

| Band | Level (eV) | Filling | Atoms spanned | Largest shares |
|---|---|---|---|---|
| 360 | 0.15 | 1.00 | 3.7 | Rh64 45%, Rh61 20%, Rh58 14% |
| 361 | 0.31 | 1.00 | 2.2 | Rh64 56%, Rh58 37% |
| 362 | 0.36 | 1.00 | 2.3 | Rh64 57%, Rh58 34%, Rh61 3% |
| 363 | 1.07 | 0.00 | 5.6 | Rh62 28%, Rh63 24%, Rh59 15% |

E_defect − E_perfect = −1418.6015 − (−1429.0665) = 10.465 eV.

With the second sampling of k the same atoms gave this.

```
   1 F= -.14186216E+04 E0= -.14186216E+04  d E =-.240812E-30
```

There the difference is −1418.6216 − (−1429.0803) = 10.459 eV. The error bar is √(0.006² + 0.006²), which is rounded to 0.01 eV.

Against the pure elements, with E_F = 0, E_f = 10.465 − (−11.032) + (−23.984) = −2.49 ± 0.01 eV. It becomes −2.49 − (−4.29) + (0.12) = 1.92 eV when Tl-rich and −2.49 − (−4.38) + (0.13) = 2.02 eV when Tl-poor. The first start shown for this charge has a formation energy lower by 0.047 eV, and that one counts.

##### Charge −1, from the atoms of charge −2

VASP printed this energy after each step of the relaxation, in eV, and then these last iterations.

```
   1 F= -.14141167E+04 E0= -.14141167E+04  d E =-.101480E-04  mag=     0.9999
   1 F= -.14141794E+04 E0= -.14141794E+04  d E =-.141418E+04  mag=     1.0000
   2 F= -.14142963E+04 E0= -.14142963E+04  d E =-.141430E+04  mag=     1.0000
   3 F= -.14142836E+04 E0= -.14142836E+04  d E =-.141428E+04  mag=     1.0000
   4 F= -.14143846E+04 E0= -.14143846E+04  d E =-.141438E+04  mag=     1.0000
   5 F= -.14143185E+04 E0= -.14143185E+04  d E =-.141432E+04  mag=     1.0000
   6 F= -.14144144E+04 E0= -.14144144E+04  d E =-.141441E+04  mag=     1.0000
   7 F= -.14144260E+04 E0= -.14144260E+04  d E =-.141443E+04  mag=     1.0000
   8 F= -.14144343E+04 E0= -.14144343E+04  d E =-.141443E+04  mag=     1.0000
   9 F= -.14144373E+04 E0= -.14144373E+04  d E =-.141444E+04  mag=     1.0000
  10 F= -.14144418E+04 E0= -.14144418E+04  d E =-.141444E+04  mag=     1.0000
  11 F= -.14144467E+04 E0= -.14144467E+04  d E =-.141445E+04  mag=     1.0000
  12 F= -.14144501E+04 E0= -.14144501E+04  d E =-.141445E+04  mag=     1.0000
  13 F= -.14144502E+04 E0= -.14144502E+04  d E =-.141445E+04  mag=     1.0000
  14 F= -.14144553E+04 E0= -.14144553E+04  d E =-.141446E+04  mag=     1.0000
  15 F= -.14144569E+04 E0= -.14144569E+04  d E =-.141446E+04  mag=     1.0000
  16 F= -.14141145E+04 E0= -.14141145E+04  d E =-.141411E+04  mag=     1.0000
  17 F= -.14144542E+04 E0= -.14144542E+04  d E =-.141445E+04  mag=     1.0000
  18 F= -.14143258E+04 E0= -.14143258E+04  d E =-.141433E+04  mag=     1.0000
  19 F= -.14144471E+04 E0= -.14144471E+04  d E =-.141445E+04  mag=     1.0000
  20 F= -.14144316E+04 E0= -.14144316E+04  d E =-.141443E+04  mag=     1.0000
  21 F= -.14144485E+04 E0= -.14144485E+04  d E =-.141445E+04  mag=     1.0000
   1 F= -.14144489E+04 E0= -.14144489E+04  d E =-.447366E-17  mag=     1.0000

       N       E                     dE             d eps       ncg     rms          rms(c)
DAV:   1    -0.141444889418E+04   -0.14144E+04   -0.55935E-05   800   0.782E-03    0.253E-02
DAV:   2    -0.141444889321E+04    0.97799E-06   -0.60936E-06   800   0.492E-03    0.229E-02
DAV:   3    -0.141444889279E+04    0.41259E-06   -0.25100E-06   800   0.299E-03
   1 F= -.14144489E+04 E0= -.14144489E+04  d E =-.447366E-17  mag=     1.0000

  free  energy   TOTEN  =     -1414.44889279 eV
  energy  without entropy=    -1414.44889279  energy(sigma->0) =    -1414.44889279
```

It has 1 hole more than the nominal charges would give. It started from an earlier relaxed structure of charge −2, whose atoms had ended in other places. In 23 steps F fell by 0.33 eV, E0 ended at −1414.4489 eV, and the largest force ended at 0.109 eV/Å. The cell's moment is 1.00 μB. The relaxation and the second sampling of k took 55 min of wall time on 16 CPU cores.

Its atoms are F 1 to 48, Ga 49 to 57, Rh 58 to 64 and Tl 65 to 80. These are the relaxed atoms nearest to the defect, and any others that moved far or hold much spin, with the moments that VASP found in their spheres.

| Atom | From the defect (Å) | Offset x, y, z (Å) | Moved (Å) | Moment (μB) |
|---|---|---|---|---|
| Ga57 (the defect's) | 0.00 | 0.00 0.00 0.00 | 0.51 | 0.00 |
| F3 | 1.93 | −1.34 −1.00 0.96 | 0.20 | 0.00 |
| F36 | 1.93 | 1.12 −1.34 0.83 | 0.62 | 0.00 |
| F25 | 2.00 | 0.41 1.02 1.68 | 0.20 | 0.00 |
| F29 | 2.15 | 0.08 −1.48 −1.56 | 0.23 | 0.00 |
| Rh61 | 2.32 | −0.46 1.78 −1.41 | 0.15 | 0.01 |
| Ga54 | 3.07 | −0.25 −2.40 1.90 | 0.12 | 0.00 |
| Tl76 | 3.15 | 2.36 1.66 −1.26 | 0.71 | 0.00 |
| F10 | 3.16 | −2.15 1.76 1.50 | 0.10 | 0.00 |
| F42 | 3.17 | −0.40 3.14 0.12 | 0.14 | 0.00 |
| F14 | 3.26 | −0.51 0.70 −3.14 | 0.14 | 0.00 |
| Ga53 | 3.36 | −0.58 2.64 1.98 | 0.13 | 0.00 |
| Tl68 | 3.41 | −3.03 1.19 −1.00 | 0.19 | 0.00 |
| F32 | 3.53 | −0.57 −3.46 0.42 | 0.20 | 0.00 |
| Tl69 | 4.40 | −3.26 0.00 2.96 | 0.36 | 0.00 |
| F4 | 4.61 | 0.92 −3.65 2.66 | 0.34 | 0.02 |
| F44 | 4.95 | 2.09 4.12 −1.76 | 1.30 | 0.00 |
| F48 | 5.16 | 2.29 2.47 −3.91 | 1.12 | 0.00 |
| F20 | 5.43 | −3.73 3.39 −2.01 | 0.52 | 0.00 |
| F47 | 5.59 | −1.58 −4.35 −3.14 | 1.22 | 0.00 |
| F24 | 5.93 | −2.89 2.61 −4.48 | 0.45 | 0.00 |
| F43 | 6.14 | 2.40 1.48 5.45 | 1.11 | 0.00 |
| F23 | 6.32 | 3.59 −4.61 −2.42 | 0.38 | 0.00 |
| Rh62 | 6.33 | −0.91 −4.90 3.89 | 0.11 | 0.56 |
| Rh63 | 6.44 | −0.65 3.59 5.30 | 0.07 | 0.16 |
| Tl80 | 6.61 | 1.90 4.08 4.85 | 0.33 | 0.01 |
| Rh59 | 6.89 | −1.65 5.42 3.91 | 0.07 | 0.30 |

These pairs are much closer than any of their kind in the perfect crystal: Rh–Ga at 2.32 Å and Ga–Ga at 3.07 Å.

VASP's levels round the last filled one were these, in eV.

```
 spin component 1
 k-point     1 :       0.2300    0.2700    0.2920
  band No.  band energies     occupation
    358       3.6533      1.00000
    359       3.6647      1.00000
    360       3.6754      1.00000
    361       3.8069      1.00000
    362       3.8341      1.00000
    363       4.0095      1.00000
    364       4.5798      0.00000
    365       4.6659      0.00000
    366       5.1268      0.00000
    367       5.3336      0.00000
    368       5.4000      0.00000
    369       5.5316      0.00000
 spin component 2
 k-point     1 :       0.2300    0.2700    0.2920
  band No.  band energies     occupation
    357       3.6801      1.00000
    358       3.7827      1.00000
    359       3.7957      1.00000
    360       3.8184      1.00000
    361       3.8326      1.00000
    362       3.8347      1.00000
    363       4.6434      0.00000
    364       4.7680      0.00000
    365       5.0517      0.00000
    366       5.1348      0.00000
    367       5.4868      0.00000
    368       5.5541      0.00000
```

The mean potential at the atoms differs from the perfect cell's so that −0.006 eV is added to each, and the perfect cell's highest filled level, 3.460 eV, is taken away. The shares are from VASP's projections on the atoms.

| Spin | Band | Level (eV) | Filling | Atoms spanned | Largest shares |
|---|---|---|---|---|---|
| up | 358 | 0.19 | 1.00 | 2.4 | Rh63 53%, Rh59 36% |
| up | 359 | 0.20 | 1.00 | 2.9 | Rh63 49%, Rh59 30%, Rh60 8% |
| up | 360 | 0.21 | 1.00 | 2.7 | Rh60 48%, Rh62 37%, Rh63 5% |
| up | 361 | 0.34 | 1.00 | 2.3 | Rh64 53%, Rh58 39% |
| up | 362 | 0.37 | 1.00 | 2.5 | Rh64 52%, Rh58 36%, Rh61 4% |
| up | 363 | 0.54 | 1.00 | 5.4 | Rh62 27%, Rh63 25%, Rh59 20% |
| up | 364 | 1.11 | 0.00 | 7.7 | Rh59 22%, Rh60 21%, Rh63 12% |
| down | 357 | 0.21 | 1.00 | 4.3 | Rh63 33%, Rh60 25%, Rh62 18% |
| down | 358 | 0.32 | 1.00 | 4.1 | Rh63 37%, Rh59 28%, Rh64 13% |
| down | 359 | 0.33 | 1.00 | 6.1 | Rh62 23%, Rh60 21%, Rh63 16% |
| down | 360 | 0.35 | 1.00 | 5.7 | Rh64 28%, Rh58 20%, Rh62 16% |
| down | 361 | 0.37 | 1.00 | 6 | Rh64 28%, Rh58 19%, Rh62 13% |
| down | 362 | 0.37 | 1.00 | 6 | Rh64 25%, Rh62 18%, Rh60 17% |
| down | 363 | 1.18 | 0.00 | 4.5 | Rh61 36%, Rh58 26%, Rh64 14% |

But the nominal charges don't describe this state. The highest filled orbital is led by Rh62, where an electron's potential energy has changed by +0.6 eV, so that ion has been reduced.

VASP's potentials at the atoms were these, in eV.

```
       1 -81.1795       2 -81.1803       3 -81.4766       4 -80.4847       5 -81.4075
       6 -81.4064       7 -80.0860       8 -80.0252       9 -80.2487      10 -80.2644
      11 -80.3522      12 -80.3441      13 -81.2038      14 -81.2851      15 -80.5857
      16 -80.7037      17 -80.9701      18 -80.8384      19 -80.0965      20 -80.1430
      21 -80.3807      22 -80.4120      23 -80.2444      24 -80.1955      25 -81.1884
      26 -81.0296      27 -80.3975      28 -80.5380      29 -81.2079      30 -81.3646
      31 -80.2235      32 -80.1519      33 -80.2989      34 -80.1692      35 -80.6299
      36 -81.4393      37 -81.1725      38 -81.1228      39 -80.7562      40 -80.7669
      41 -80.9246      42 -81.0656      43 -80.0215      44 -80.1101      45 -80.4487
      46 -80.5286      47 -80.1952      48 -80.2427      49 -71.2610      50 -71.0043
      51 -71.4951      52 -71.0785      53 -71.3729      54 -71.4541      55 -71.5616
      56 -71.0298      57 -71.6055      58 -73.1759      59 -73.2864      60 -73.1220
      61 -73.7687      62 -73.0206      63 -72.9474      64 -72.8265      65 -91.2153
      66 -91.2170      67 -91.0581      68 -91.1548      69 -91.2000      70 -91.0903
      71 -91.0133      72 -91.1434      73 -91.3911      74 -91.3647      75 -91.0428
      76 -91.0865      77 -91.0920      78 -91.1190      79 -91.0853      80 -91.0025
```

The point-charge model gives +0.136 eV for the images. Beyond 5.55 Å the 38 far atoms' potentials differ from the model's by −0.116 V, with a scatter of 0.165 V. So E_corr = 0.136 − (−1)(−0.116) = +0.020 eV.

E_defect − E_perfect = −1414.4489 − (−1429.0665) = 14.618 eV.

With the second sampling of k the same atoms gave this.

```
   1 F= -.14144850E+04 E0= -.14144850E+04  d E =-.452233E-14  mag=     1.0000
```

There the difference is −1414.4850 − (−1429.0803) = 14.595 eV. The error bar is √(0.022² + 0.165² + 0.014²), which is rounded to 0.17 eV.

Against the pure elements, with E_F = 0, E_f = 14.618 + (0.020) − (−11.032) + (−23.984) + (−1)(2.542) = −0.86 ± 0.17 eV. It becomes −0.86 − (−4.29) + (0.12) = 3.55 eV when Tl-rich and −0.86 − (−4.38) + (0.13) = 3.65 eV when Tl-poor.

##### Charge −1, another start

VASP printed this energy after each step of the relaxation, in eV, and then these last iterations.

```
   1 F= -.14127161E+04 E0= -.14127144E+04  d E =-.328695E-02  mag=     1.0000
   1 F= -.14135377E+04 E0= -.14135365E+04  d E =-.141354E+04  mag=     1.0000
   2 F= -.14137046E+04 E0= -.14137046E+04  d E =-.141370E+04  mag=     1.0000
   3 F= -.14140341E+04 E0= -.14140341E+04  d E =-.141403E+04  mag=     1.0000
   4 F= -.14140422E+04 E0= -.14140422E+04  d E =-.141404E+04  mag=     1.0000
   5 F= -.14141776E+04 E0= -.14141776E+04  d E =-.141418E+04  mag=     1.0000
   6 F= -.14141568E+04 E0= -.14141568E+04  d E =-.141416E+04  mag=     1.0000
   7 F= -.14142337E+04 E0= -.14142337E+04  d E =-.141423E+04  mag=     1.0000
   8 F= -.14142461E+04 E0= -.14142461E+04  d E =-.141425E+04  mag=     1.0000
   9 F= -.14142613E+04 E0= -.14142613E+04  d E =-.141426E+04  mag=     1.0000
  10 F= -.14142619E+04 E0= -.14142619E+04  d E =-.141426E+04  mag=     1.0000
  11 F= -.14142747E+04 E0= -.14142747E+04  d E =-.141427E+04  mag=     1.0000
  12 F= -.14142764E+04 E0= -.14142764E+04  d E =-.141428E+04  mag=     1.0000
  13 F= -.14142850E+04 E0= -.14142850E+04  d E =-.141429E+04  mag=     1.0000
  14 F= -.14139642E+04 E0= -.14139642E+04  d E =-.141396E+04  mag=     1.0000
  15 F= -.14142886E+04 E0= -.14142886E+04  d E =-.141429E+04  mag=     1.0000
  16 F= -.14142521E+04 E0= -.14142521E+04  d E =-.141425E+04  mag=     1.0000
  17 F= -.14142943E+04 E0= -.14142943E+04  d E =-.141429E+04  mag=     1.0000
  18 F= -.14142916E+04 E0= -.14142916E+04  d E =-.141429E+04  mag=     1.0000
  19 F= -.14143061E+04 E0= -.14143061E+04  d E =-.141431E+04  mag=     1.0000
  20 F= -.14143048E+04 E0= -.14143048E+04  d E =-.141430E+04  mag=     1.0000
  21 F= -.14143116E+04 E0= -.14143116E+04  d E =-.141431E+04  mag=     1.0000
  22 F= -.14140173E+04 E0= -.14140173E+04  d E =-.141402E+04  mag=     1.0000
  23 F= -.14143153E+04 E0= -.14143153E+04  d E =-.141432E+04  mag=     1.0000
  24 F= -.14142861E+04 E0= -.14142861E+04  d E =-.141429E+04  mag=     1.0000
  25 F= -.14143200E+04 E0= -.14143200E+04  d E =-.141432E+04  mag=     1.0000
  26 F= -.14143199E+04 E0= -.14143199E+04  d E =-.141432E+04  mag=     1.0000
  27 F= -.14143198E+04 E0= -.14143198E+04  d E =-.141432E+04  mag=     1.0000
  28 F= -.14143292E+04 E0= -.14143292E+04  d E =-.141433E+04  mag=     1.0000
  29 F= -.14143304E+04 E0= -.14143304E+04  d E =-.141433E+04  mag=     1.0000
  30 F= -.14143333E+04 E0= -.14143333E+04  d E =-.141433E+04  mag=     1.0000
  31 F= -.14143136E+04 E0= -.14143136E+04  d E =-.141431E+04  mag=     1.0000
  32 F= -.14143348E+04 E0= -.14143348E+04  d E =-.141433E+04  mag=     1.0000
  33 F= -.14143298E+04 E0= -.14143298E+04  d E =-.141433E+04  mag=     1.0000
  34 F= -.14143355E+04 E0= -.14143355E+04  d E =-.141434E+04  mag=     1.0000
  35 F= -.14143100E+04 E0= -.14143100E+04  d E =-.141431E+04  mag=     1.0000
  36 F= -.14143393E+04 E0= -.14143393E+04  d E =-.141434E+04  mag=     1.0000
  37 F= -.14143407E+04 E0= -.14143407E+04  d E =-.141434E+04  mag=     1.0000
  38 F= -.14143038E+04 E0= -.14143038E+04  d E =-.141430E+04  mag=     1.0000
  39 F= -.14143433E+04 E0= -.14143433E+04  d E =-.141434E+04  mag=     1.0000
  40 F= -.14143445E+04 E0= -.14143445E+04  d E =-.141434E+04  mag=     1.0000
  41 F= -.14143461E+04 E0= -.14143461E+04  d E =-.141435E+04  mag=     1.0000
  42 F= -.14143479E+04 E0= -.14143479E+04  d E =-.141435E+04  mag=     1.0000
  43 F= -.14142861E+04 E0= -.14142861E+04  d E =-.141429E+04  mag=     1.0000
  44 F= -.14143484E+04 E0= -.14143484E+04  d E =-.141435E+04  mag=     1.0000
  45 F= -.14143323E+04 E0= -.14143323E+04  d E =-.141433E+04  mag=     1.0000
  46 F= -.14143504E+04 E0= -.14143504E+04  d E =-.141435E+04  mag=     1.0000
  47 F= -.14143520E+04 E0= -.14143520E+04  d E =-.141435E+04  mag=     1.0000
  48 F= -.14143519E+04 E0= -.14143519E+04  d E =-.141435E+04  mag=     1.0000
   1 F= -.14143551E+04 E0= -.14143551E+04  d E =-.310482E-20  mag=     1.0000
   1 F= -.14143470E+04 E0= -.14143470E+04  d E =-.380012E-23  mag=     1.0000
   1 F= -.14143573E+04 E0= -.14143573E+04  d E =-.444997E-21  mag=     1.0000
   1 F= -.14143507E+04 E0= -.14143507E+04  d E =-.676126E-21  mag=     1.0000
   1 F= -.14143583E+04 E0= -.14143583E+04  d E =-.753117E-21  mag=     1.0000
   1 F= -.14143527E+04 E0= -.14143527E+04  d E =-.200530E-25  mag=     1.0000
   1 F= -.14143593E+04 E0= -.14143593E+04  d E =-.133683E-22  mag=     1.0000
   1 F= -.14143472E+04 E0= -.14143472E+04  d E =-.473945E-19  mag=     1.0000

       N       E                     dE             d eps       ncg     rms          rms(c)
DAV:   1    -0.141434718456E+04   -0.14143E+04   -0.24891E-04   800   0.366E-02    0.270E-02
DAV:   2    -0.141434718511E+04   -0.55066E-06   -0.45903E-05   800   0.219E-02    0.251E-02
DAV:   3    -0.141434718579E+04   -0.68356E-06   -0.20005E-05   800   0.125E-02
   1 F= -.14143472E+04 E0= -.14143472E+04  d E =-.473945E-19  mag=     1.0000

  free  energy   TOTEN  =     -1414.34718579 eV
  energy  without entropy=    -1414.34718579  energy(sigma->0) =    -1414.34718579
```

It has 1 hole more than the nominal charges would give. It started from the perfect crystal's positions, with the bonds round one or two ions bent to hold the extra charge, slightly shaken. In 57 steps F fell by 1.63 eV, E0 ended at −1414.3472 eV, and the largest force ended at 0.129 eV/Å. The cell's moment is 1.00 μB. The relaxation and the second sampling of k took 191 min of wall time on 16 CPU cores.

Its atoms are F 1 to 48, Ga 49 to 57, Rh 58 to 64 and Tl 65 to 80. These are the relaxed atoms nearest to the defect, and any others that moved far or hold much spin, with the moments that VASP found in their spheres.

| Atom | From the defect (Å) | Offset x, y, z (Å) | Moved (Å) | Moment (μB) |
|---|---|---|---|---|
| Ga57 (the defect's) | 0.00 | 0.00 0.00 0.00 | 0.48 | 0.00 |
| F3 | 1.94 | −1.33 −1.00 1.00 | 0.18 | 0.00 |
| F36 | 1.95 | 1.12 −1.34 0.86 | 0.64 | 0.00 |
| F25 | 2.01 | 0.35 1.02 1.69 | 0.17 | 0.00 |
| F29 | 2.13 | 0.08 −1.49 −1.52 | 0.21 | 0.00 |
| Rh61 | 2.32 | −0.53 1.77 −1.41 | 0.08 | 0.00 |
| Tl76 | 3.03 | 2.49 1.38 −1.02 | 0.37 | 0.00 |
| Ga54 | 3.09 | −0.24 −2.40 1.92 | 0.11 | 0.00 |
| F42 | 3.18 | −0.45 3.14 0.12 | 0.11 | 0.00 |
| F10 | 3.20 | −2.21 1.77 1.49 | 0.07 | 0.00 |
| F14 | 3.24 | −0.65 0.64 −3.11 | 0.04 | 0.00 |
| Ga53 | 3.37 | −0.64 2.65 1.98 | 0.08 | 0.00 |
| Tl68 | 3.47 | −3.08 1.24 −1.00 | 0.28 | 0.00 |
| F32 | 3.53 | −0.62 −3.45 0.43 | 0.23 | 0.00 |
| F44 | 4.48 | 1.82 3.58 −1.99 | 0.65 | 0.00 |
| F4 | 4.61 | 0.93 −3.67 2.62 | 0.42 | 0.01 |
| F20 | 5.40 | −3.59 3.62 −1.78 | 0.83 | 0.00 |
| F47 | 5.50 | −1.86 −4.51 −2.54 | 0.64 | 0.00 |
| F48 | 5.73 | 2.53 2.62 −4.42 | 0.46 | 0.00 |
| F24 | 5.77 | −3.06 2.51 −4.19 | 0.69 | 0.00 |
| Rh62 | 6.38 | −0.91 −4.94 3.94 | 0.09 | 0.61 |
| F23 | 6.42 | 3.80 −4.50 −2.57 | 0.70 | 0.00 |
| Rh63 | 6.45 | −0.74 3.56 5.33 | 0.07 | 0.31 |
| F43 | 6.65 | 2.65 2.00 5.76 | 0.52 | 0.00 |
| F19 | 6.76 | −3.01 1.83 5.77 | 0.65 | 0.01 |
| Rh60 | 6.76 | 1.09 −3.89 −5.43 | 0.01 | −0.12 |
| Rh59 | 6.91 | −1.68 5.43 3.93 | 0.05 | 0.15 |

These pairs are much closer than any of their kind in the perfect crystal: Rh–Ga at 2.32 Å and Ga–Ga at 3.09 Å.

VASP's levels round the last filled one were these, in eV.

```
 spin component 1
 k-point     1 :       0.2300    0.2700    0.2920
  band No.  band energies     occupation
    358       3.6353      1.00000
    359       3.6706      1.00000
    360       3.6856      1.00000
    361       3.7403      1.00000
    362       3.7710      1.00000
    363       4.0763      1.00000
    364       4.6019      0.00000
    365       4.6697      0.00000
    366       5.1601      0.00000
    367       5.3131      0.00000
    368       5.3818      0.00000
    369       5.5051      0.00000
 spin component 2
 k-point     1 :       0.2300    0.2700    0.2920
  band No.  band energies     occupation
    357       3.7133      1.00000
    358       3.7347      1.00000
    359       3.7695      1.00000
    360       3.7882      1.00000
    361       3.8192      1.00000
    362       3.8393      1.00000
    363       4.6095      0.00000
    364       4.7503      0.00000
    365       5.1359      0.00000
    366       5.1676      0.00000
    367       5.4687      0.00000
    368       5.5516      0.00000
```

The mean potential at the atoms differs from the perfect cell's so that −0.004 eV is added to each, and the perfect cell's highest filled level, 3.460 eV, is taken away. The shares are from VASP's projections on the atoms.

| Spin | Band | Level (eV) | Filling | Atoms spanned | Largest shares |
|---|---|---|---|---|---|
| up | 358 | 0.17 | 1.00 | 2.4 | Rh63 53%, Rh59 37% |
| up | 359 | 0.21 | 1.00 | 3 | Rh60 43%, Rh62 37%, Rh63 7% |
| up | 360 | 0.22 | 1.00 | 3.2 | Rh63 47%, Rh59 28%, Rh62 11% |
| up | 361 | 0.28 | 1.00 | 2.4 | Rh64 53%, Rh58 36% |
| up | 362 | 0.31 | 1.00 | 2.4 | Rh64 54%, Rh58 36%, Rh61 3% |
| up | 363 | 0.61 | 1.00 | 4.4 | Rh62 34%, Rh63 30%, Rh59 11% |
| up | 364 | 1.14 | 0.00 | 5.6 | Rh58 30%, Rh61 26%, Rh64 8% |
| down | 357 | 0.25 | 1.00 | 4.9 | Rh60 29%, Rh62 27%, Rh63 17% |
| down | 358 | 0.27 | 1.00 | 3.1 | Rh64 46%, Rh58 31%, Rh60 5% |
| down | 359 | 0.31 | 1.00 | 2.7 | Rh64 50%, Rh58 33%, Rh63 4% |
| down | 360 | 0.32 | 1.00 | 2.9 | Rh63 49%, Rh59 32%, Rh64 5% |
| down | 361 | 0.35 | 1.00 | 3.6 | Rh62 40%, Rh60 31%, Rh63 13% |
| down | 362 | 0.37 | 1.00 | 4.2 | Rh63 31%, Rh62 26%, Rh60 20% |
| down | 363 | 1.15 | 0.00 | 4.3 | Rh58 35%, Rh61 31%, Rh64 10% |

But the nominal charges don't describe this state. The highest filled orbital is led by Rh62, where an electron's potential energy has changed by +0.7 eV, so that ion has been reduced.

VASP's potentials at the atoms were these, in eV.

```
       1 -81.3018       2 -81.2628       3 -81.4106       4 -80.4126       5 -81.4605
       6 -81.4131       7 -80.0706       8 -80.0036       9 -80.3062      10 -80.3253
      11 -80.3401      12 -80.3820      13 -81.2078      14 -81.2368      15 -80.6585
      16 -80.7375      17 -80.9546      18 -80.9096      19 -79.9961      20 -80.0603
      21 -80.4596      22 -80.4219      23 -80.1179      24 -80.1204      25 -81.1615
      26 -80.9833      27 -80.5162      28 -80.5558      29 -81.1604      30 -81.2678
      31 -80.2346      32 -80.1849      33 -80.2938      34 -80.2970      35 -80.6399
      36 -81.4118      37 -81.0627      38 -81.1041      39 -80.7868      40 -80.8080
      41 -80.9458      42 -81.0994      43 -80.1362      44 -80.2245      45 -80.3669
      46 -80.3990      47 -80.2093      48 -80.1774      49 -71.3099      50 -71.0241
      51 -71.5000      52 -70.9910      53 -71.3993      54 -71.4304      55 -71.4997
      56 -71.0862      57 -71.5256      58 -73.3121      59 -73.3303      60 -73.1854
      61 -73.6104      62 -72.9152      63 -72.8760      64 -72.8394      65 -91.2317
      66 -91.2514      67 -91.0801      68 -91.2521      69 -91.1957      70 -91.0892
      71 -91.0253      72 -91.1928      73 -91.2242      74 -91.2518      75 -91.0333
      76 -91.1674      77 -91.2473      78 -91.1811      79 -91.0386      80 -90.9172
```

The point-charge model gives +0.136 eV for the images. Beyond 5.55 Å the 39 far atoms' potentials differ from the model's by −0.132 V, with a scatter of 0.193 V. So E_corr = 0.136 − (−1)(−0.132) = +0.004 eV.

E_defect − E_perfect = −1414.3472 − (−1429.0665) = 14.719 eV.

With the second sampling of k the same atoms gave this.

```
   1 F= -.14143877E+04 E0= -.14143877E+04  d E =-.212613E-16  mag=     1.0000
```

There the difference is −1414.3877 − (−1429.0803) = 14.693 eV. The error bar is √(0.027² + 0.193² + 0.018²), which is rounded to 0.20 eV.

Against the pure elements, with E_F = 0, E_f = 14.719 + (0.004) − (−11.032) + (−23.984) + (−1)(2.542) = −0.77 ± 0.20 eV. It becomes −0.77 − (−4.29) + (0.12) = 3.64 eV when Tl-rich and −0.77 − (−4.38) + (0.13) = 3.73 eV when Tl-poor. The first start shown for this charge has a formation energy lower by 0.085 eV, and that one counts.

##### Charge −2

VASP printed this energy after each step of the relaxation, in eV, and then these last iterations.

```
   1 F= -.14079605E+04 E0= -.14079519E+04  d E =-.171494E-01
   1 F= -.14086046E+04 E0= -.14085982E+04  d E =-.140860E+04
   2 F= -.14088194E+04 E0= -.14088128E+04  d E =-.140882E+04
   3 F= -.14091277E+04 E0= -.14091202E+04  d E =-.140913E+04
   4 F= -.14091591E+04 E0= -.14091523E+04  d E =-.140916E+04
   5 F= -.14092908E+04 E0= -.14092839E+04  d E =-.140929E+04
   6 F= -.14092774E+04 E0= -.14092708E+04  d E =-.140928E+04
   7 F= -.14093471E+04 E0= -.14093403E+04  d E =-.140935E+04
   8 F= -.14093495E+04 E0= -.14093431E+04  d E =-.140935E+04
   9 F= -.14093893E+04 E0= -.14093833E+04  d E =-.140939E+04
  10 F= -.14094003E+04 E0= -.14093945E+04  d E =-.140940E+04
  11 F= -.14094463E+04 E0= -.14094413E+04  d E =-.140945E+04
  12 F= -.14094877E+04 E0= -.14094858E+04  d E =-.140949E+04
  13 F= -.14095416E+04 E0= -.14095406E+04  d E =-.140954E+04
  14 F= -.14095854E+04 E0= -.14095854E+04  d E =-.140959E+04
  15 F= -.14095411E+04 E0= -.14095411E+04  d E =-.140954E+04
  16 F= -.14095961E+04 E0= -.14095956E+04  d E =-.140960E+04
  17 F= -.14096421E+04 E0= -.14096421E+04  d E =-.140964E+04
  18 F= -.14096598E+04 E0= -.14096598E+04  d E =-.140966E+04
  19 F= -.14096803E+04 E0= -.14096796E+04  d E =-.140968E+04
  20 F= -.14096984E+04 E0= -.14096984E+04  d E =-.140970E+04
  21 F= -.14097178E+04 E0= -.14097178E+04  d E =-.140972E+04
  22 F= -.14097555E+04 E0= -.14097555E+04  d E =-.140976E+04
  23 F= -.14097754E+04 E0= -.14097754E+04  d E =-.140978E+04
  24 F= -.14097696E+04 E0= -.14097696E+04  d E =-.140977E+04
  25 F= -.14097776E+04 E0= -.14097776E+04  d E =-.140978E+04
  26 F= -.14098039E+04 E0= -.14098039E+04  d E =-.140980E+04
  27 F= -.14098178E+04 E0= -.14098178E+04  d E =-.140982E+04
  28 F= -.14098261E+04 E0= -.14098261E+04  d E =-.140983E+04
  29 F= -.14098335E+04 E0= -.14098335E+04  d E =-.140983E+04
  30 F= -.14098415E+04 E0= -.14098415E+04  d E =-.140984E+04
  31 F= -.14098400E+04 E0= -.14098400E+04  d E =-.140984E+04
  32 F= -.14098458E+04 E0= -.14098458E+04  d E =-.140985E+04
  33 F= -.14098450E+04 E0= -.14098450E+04  d E =-.140984E+04
  34 F= -.14098464E+04 E0= -.14098464E+04  d E =-.140985E+04
  35 F= -.14098572E+04 E0= -.14098572E+04  d E =-.140986E+04
  36 F= -.14098675E+04 E0= -.14098675E+04  d E =-.140987E+04
  37 F= -.14098449E+04 E0= -.14098449E+04  d E =-.140984E+04
  38 F= -.14098483E+04 E0= -.14098483E+04  d E =-.140985E+04
  39 F= -.14098476E+04 E0= -.14098476E+04  d E =-.140985E+04
  40 F= -.14098513E+04 E0= -.14098513E+04  d E =-.140985E+04
   1 F= -.14098514E+04 E0= -.14098514E+04  d E =-.577992E-10
   1 F= -.14098482E+04 E0= -.14098482E+04  d E =-.117544E-07

       N       E                     dE             d eps       ncg     rms          rms(c)
...
DAV:   5    -0.140986121172E+04    0.14673E-01   -0.32759E-01   824   0.121E+00    0.117E+00
DAV:   6    -0.140985181159E+04    0.94001E-02   -0.12044E-01   944   0.665E-01    0.640E-01
DAV:   7    -0.140984872233E+04    0.30893E-02   -0.19144E-02   840   0.343E-01    0.334E-01
DAV:   8    -0.140984846290E+04    0.25943E-03   -0.10421E-02   896   0.253E-01    0.211E-01
DAV:   9    -0.140984830098E+04    0.16191E-03   -0.30671E-03   712   0.128E-01    0.121E-01
DAV:  10    -0.140984815628E+04    0.14470E-03   -0.86474E-04   528   0.910E-02
   1 F= -.14098482E+04 E0= -.14098482E+04  d E =-.117544E-07

  free  energy   TOTEN  =     -1409.84815628 eV
  energy  without entropy=    -1409.84815627  energy(sigma->0) =    -1409.84815628
```

At this charge every ion could keep its nominal one. It started from the perfect crystal's positions, slightly shaken. In 43 steps F fell by 1.89 eV, E0 ended at −1409.8482 eV, and the largest force ended at 0.118 eV/Å. Its electrons are even in number, and this run had no unpaired spins. The relaxation and the second sampling of k took 88 min of wall time on 16 CPU cores.

Its atoms are F 1 to 48, Ga 49 to 57, Rh 58 to 64 and Tl 65 to 80. These are the relaxed atoms nearest to the defect, and any others that moved far.

| Atom | From the defect (Å) | Offset x, y, z (Å) | Moved (Å) |
|---|---|---|---|
| Ga57 (the defect's) | 0.00 | 0.00 0.00 0.00 | 0.54 |
| F36 | 1.92 | 1.17 −1.33 0.76 | 0.72 |
| F3 | 1.92 | −1.30 −1.03 0.98 | 0.23 |
| F25 | 2.01 | 0.42 0.99 1.69 | 0.18 |
| F29 | 2.13 | 0.03 −1.49 −1.52 | 0.30 |
| Rh61 | 2.31 | −0.47 1.78 −1.39 | 0.15 |
| Ga54 | 3.06 | −0.17 −2.47 1.79 | 0.14 |
| Tl76 | 3.10 | 2.38 1.57 −1.21 | 0.69 |
| F10 | 3.16 | −2.13 1.76 1.54 | 0.14 |
| F42 | 3.17 | −0.40 3.14 0.14 | 0.16 |
| F14 | 3.22 | −0.55 0.67 −3.10 | 0.18 |
| Ga53 | 3.35 | −0.54 2.63 2.01 | 0.16 |
| Tl68 | 3.39 | −3.03 1.18 −0.98 | 0.25 |
| F31 | 3.53 | 0.24 −1.37 3.25 | 0.16 |
| F45 | 3.63 | 1.95 −0.39 −3.04 | 0.33 |
| Tl77 | 3.93 | 2.68 0.06 2.87 | 0.35 |
| Tl69 | 4.43 | −3.26 0.00 3.00 | 0.43 |
| F4 | 4.46 | 1.16 −3.66 2.27 | 0.76 |
| F44 | 4.84 | 2.06 4.05 −1.67 | 1.35 |
| F48 | 4.93 | 2.20 2.35 −3.74 | 1.31 |
| F20 | 5.39 | −3.67 3.43 −1.96 | 0.66 |
| F47 | 5.65 | −1.63 −4.47 −3.05 | 1.11 |
| F24 | 5.81 | −2.97 2.40 −4.38 | 0.60 |
| Tl70 | 5.88 | 2.77 −5.11 0.83 | 0.31 |

These pairs are much closer than any of their kind in the perfect crystal: Rh–Ga at 2.31 Å and Ga–Ga at 3.06 Å.

VASP's levels round the last filled one were these, in eV.

```
 k-point     1 :       0.2300    0.2700    0.2920
  band No.  band energies     occupation
    358       3.7747      2.00000
    359       3.9323      2.00000
    360       4.0347      2.00000
    361       4.0816      2.00000
    362       4.1072      2.00000
    363       4.4228      2.00000
    364       4.5749      0.00000
    365       4.9695      0.00000
    366       5.1308      0.00000
    367       5.4979      0.00000
    368       5.6831      0.00000
    369       5.7296      0.00000
```

The mean potential at the atoms differs from the perfect cell's so that −0.020 eV is added to each, and the perfect cell's highest filled level, 3.460 eV, is taken away. The shares are from VASP's projections on the atoms.

| Band | Level (eV) | Filling | Atoms spanned | Largest shares |
|---|---|---|---|---|
| 358 | 0.29 | 1.00 | 2.5 | Rh64 53%, Rh58 36%, Rh61 4% |
| 359 | 0.45 | 1.00 | 3.8 | Rh63 40%, Rh59 26%, Rh60 13% |
| 360 | 0.55 | 1.00 | 2.2 | Rh63 51%, Rh59 43% |
| 361 | 0.60 | 1.00 | 2.2 | Rh62 50%, Rh60 44% |
| 362 | 0.63 | 1.00 | 3.7 | Rh62 34%, Rh60 33%, Rh63 17% |
| 363 | 0.94 | 1.00 | 4.2 | Rh62 37%, Rh59 25%, Rh63 18% |
| 364 | 1.09 | 0.00 | 4.4 | Rh61 35%, Rh58 29%, Rh64 13% |

VASP's potentials at the atoms were these, in eV.

```
       1 -81.2471       2 -81.2054       3 -81.5624       4 -80.3528       5 -81.4670
       6 -81.3237       7 -80.0898       8 -80.1084       9 -80.2599      10 -80.3239
      11 -80.3685      12 -80.3915      13 -81.1442      14 -81.3325      15 -80.4641
      16 -80.7459      17 -80.8849      18 -80.9650      19 -80.0490      20 -80.2019
      21 -80.3434      22 -80.4095      23 -80.2438      24 -80.0833      25 -81.2832
      26 -81.0027      27 -80.5310      28 -80.3327      29 -81.2718      30 -81.3404
      31 -80.2839      32 -80.2491      33 -80.2557      34 -80.2515      35 -80.6579
      36 -81.4873      37 -81.1378      38 -81.1107      39 -80.7053      40 -80.8773
      41 -80.8892      42 -81.1407      43 -79.9922      44 -80.1788      45 -80.3552
      46 -80.4696      47 -80.2587      48 -80.1694      49 -71.3332      50 -71.0297
      51 -71.4913      52 -71.0705      53 -71.4164      54 -71.4952      55 -71.5494
      56 -71.0663      57 -71.6588      58 -73.2783      59 -72.7404      60 -72.7587
      61 -73.7982      62 -72.3543      63 -72.6056      64 -72.8674      65 -91.3393
      66 -91.1398      67 -91.1147      68 -91.2881      69 -91.2811      70 -91.1574
      71 -91.1148      72 -90.8740      73 -91.3834      74 -91.3460      75 -91.0135
      76 -91.1527      77 -91.1965      78 -91.0731      79 -91.1510      80 -90.7433
```

The point-charge model gives +0.544 eV for the images. Beyond 5.55 Å the 39 far atoms' potentials differ from the model's by −0.230 V, with a scatter of 0.325 V. So E_corr = 0.544 − (−2)(−0.230) = +0.085 eV.

E_defect − E_perfect = −1409.8482 − (−1429.0665) = 19.218 eV.

With the second sampling of k the same atoms gave this.

```
   1 F= -.14098898E+04 E0= -.14098898E+04  d E =-.164963E-11
```

There the difference is −1409.8898 − (−1429.0803) = 19.191 eV. The error bar is √(0.028² + 0.649² + 0.023²), which is rounded to 0.65 eV.

Against the pure elements, with E_F = 0, E_f = 19.218 + (0.085) − (−11.032) + (−23.984) + (−2)(2.542) = 1.27 ± 0.65 eV. It becomes 1.27 − (−4.29) + (0.12) = 5.68 eV when Tl-rich and 1.27 − (−4.38) + (0.13) = 5.77 eV when Tl-poor.

Another start, from the atoms of charge −1, ended at nearly the same energy, in 110 min of wall time on 16 CPU cores.

```
1 F= -.14098430E+04 E0= -.14098430E+04  d E =-.248630E-10
```

##### Its transition levels

Its lowest states cross where E_F = (−0.86 − (−2.53))/1 = 1.68 eV, from 0 to −1 and E_F = (1.27 − (−0.86))/1 = 2.12 eV, from −1 to −2.

#### The Rh vacancy, on site Rh1

##### Charge −1

VASP printed this energy after each step of the relaxation, in eV, and then these last iterations.

```
   1 F= -.14004403E+04 E0= -.14004403E+04  d E =-.203395E-29  mag=     0.0000
   1 F= -.14016912E+04 E0= -.14016912E+04  d E =-.140169E+04  mag=    -0.0000
   2 F= -.14018125E+04 E0= -.14018125E+04  d E =-.140181E+04  mag=     0.0000
   3 F= -.14018431E+04 E0= -.14018431E+04  d E =-.140184E+04  mag=     0.0000
   4 F= -.14018511E+04 E0= -.14018511E+04  d E =-.140185E+04  mag=     0.0000
   5 F= -.14018709E+04 E0= -.14018709E+04  d E =-.140187E+04  mag=     0.0000
   6 F= -.14018703E+04 E0= -.14018703E+04  d E =-.140187E+04  mag=    -0.0000
   7 F= -.14018897E+04 E0= -.14018897E+04  d E =-.140189E+04  mag=    -0.0000
   8 F= -.14018909E+04 E0= -.14018909E+04  d E =-.140189E+04  mag=     0.0000
   9 F= -.14018992E+04 E0= -.14018992E+04  d E =-.140190E+04  mag=    -0.0000
  10 F= -.14019007E+04 E0= -.14019007E+04  d E =-.140190E+04  mag=    -0.0000
  11 F= -.14019045E+04 E0= -.14019045E+04  d E =-.140190E+04  mag=    -0.0000
  12 F= -.14019053E+04 E0= -.14019053E+04  d E =-.140191E+04  mag=    -0.0000
  13 F= -.14019073E+04 E0= -.14019073E+04  d E =-.140191E+04  mag=    -0.0000
  14 F= -.14017177E+04 E0= -.14017177E+04  d E =-.140172E+04  mag=     0.0000
  15 F= -.14019045E+04 E0= -.14019045E+04  d E =-.140190E+04  mag=    -0.0000
  16 F= -.14018865E+04 E0= -.14018865E+04  d E =-.140189E+04  mag=     0.0000
  17 F= -.14019061E+04 E0= -.14019061E+04  d E =-.140191E+04  mag=    -0.0000
  18 F= -.14019018E+04 E0= -.14019018E+04  d E =-.140190E+04  mag=    -0.0000
   1 F= -.14019024E+04 E0= -.14019024E+04  d E =-.230797E-25  mag=    -0.0000

       N       E                     dE             d eps       ncg     rms          rms(c)
DAV:   1    -0.140190239772E+04   -0.14019E+04   -0.10122E-04   768   0.169E-02    0.246E-02
DAV:   2    -0.140190239624E+04    0.14768E-05   -0.18792E-05   768   0.119E-02    0.243E-02
DAV:   3    -0.140190239624E+04   -0.22992E-08   -0.91947E-06   768   0.602E-03
   1 F= -.14019024E+04 E0= -.14019024E+04  d E =-.230797E-25  mag=    -0.0000

  free  energy   TOTEN  =     -1401.90239624 eV
  energy  without entropy=    -1401.90239624  energy(sigma->0) =    -1401.90239624
```

It has 2 holes more than the nominal charges would give. It started from the perfect crystal's positions, with the bonds round one or two ions bent to hold the extra charge, slightly shaken. In 20 steps F fell by 1.46 eV, E0 ended at −1401.9024 eV, and the largest force ended at 0.313 eV/Å. The cell's moment is 0.00 μB. The relaxation and the second sampling of k took 106 min of wall time on 16 CPU cores.

Its atoms are F 1 to 48, Ga 49 to 56, Rh 57 to 63 and Tl 64 to 79. These are the relaxed atoms nearest to the defect, and any others that moved far or hold much spin, with the moments that VASP found in their spheres.

| Atom | From the defect (Å) | Offset x, y, z (Å) | Moved (Å) | Moment (μB) |
|---|---|---|---|---|
| F25 | 1.93 | 0.01 1.14 1.56 | 0.12 | 0.00 |
| F29 | 2.15 | −0.26 −1.47 −1.54 | 0.10 | 0.00 |
| Tl75 | 2.38 | 1.88 1.19 −0.84 | 0.31 | −0.03 |
| F3 | 2.39 | −1.79 −1.17 1.07 | 0.14 | 0.00 |
| F36 | 2.46 | 0.95 −1.92 1.22 | 0.12 | 0.00 |
| Rh60 | 2.56 | −0.88 1.93 −1.43 | 0.13 | 0.92 |
| Ga54 | 3.19 | −0.71 −2.44 1.93 | 0.07 | 0.00 |
| Tl76 | 3.35 | 1.83 −0.03 2.81 | 0.25 | 0.00 |
| F14 | 3.36 | −1.04 0.69 −3.12 | 0.08 | 0.00 |
| F42 | 3.41 | −0.82 3.30 0.13 | 0.09 | 0.00 |
| Ga53 | 3.45 | −0.99 2.66 1.96 | 0.10 | 0.00 |
| F45 | 3.49 | 1.46 −0.18 −3.17 | 0.07 | 0.00 |
| Ga55 | 3.50 | −0.20 −1.03 −3.34 | 0.05 | 0.00 |
| Tl67 | 3.55 | −3.27 1.09 −0.82 | 0.10 | −0.02 |
| Rh63 | 5.17 | 4.63 1.84 −1.37 | 0.08 | −0.81 |

VASP's levels round the last filled one were these, in eV.

```
 spin component 1
 k-point     1 :       0.2300    0.2700    0.2920
  band No.  band energies     occupation
    351       3.1149      1.00000
    352       3.2013      1.00000
    353       3.2364      1.00000
    354       3.2444      1.00000
    355       3.2657      1.00000
    356       3.3284      1.00000
    357       4.0135      0.00000
    358       4.2543      0.00000
    359       4.3280      0.00000
    360       4.5218      0.00000
    361       5.0892      0.00000
    362       5.1144      0.00000
 spin component 2
 k-point     1 :       0.2300    0.2700    0.2920
  band No.  band energies     occupation
    351       2.9887      1.00000
    352       3.0821      1.00000
    353       3.1175      1.00000
    354       3.2022      1.00000
    355       3.2407      1.00000
    356       3.2689      1.00000
    357       4.2892      0.00000
    358       4.3241      0.00000
    359       4.5156      0.00000
    360       4.7423      0.00000
    361       4.8415      0.00000
    362       5.1105      0.00000
```

The mean potential at the atoms differs from the perfect cell's so that +0.136 eV is added to each, and the perfect cell's highest filled level, 3.460 eV, is taken away. The shares are from VASP's projections on the atoms.

| Spin | Band | Level (eV) | Filling | Atoms spanned | Largest shares |
|---|---|---|---|---|---|
| up | 356 | 0.00 | 1.00 | 2.5 | Rh63 51%, Rh57 37% |
| up | 357 | 0.69 | 0.00 | 3.1 | Rh63 52%, Rh57 20%, Rh60 11% |
| up | 358 | 0.93 | 0.00 | 5.7 | Rh60 28%, Rh57 25%, Rh63 17% |
| down | 356 | −0.06 | 1.00 | 2.4 | Rh62 50%, Rh58 41% |
| down | 357 | 0.96 | 0.00 | 4.4 | Rh60 40%, Rh57 24%, Rh61 5% |

VASP's potentials at the atoms were these, in eV.

```
       1 -81.2905       2 -81.0994       3 -80.0136       4 -80.6055       5 -81.5509
       6 -81.5988       7 -80.2134       8 -80.2305       9 -80.4851      10 -80.4138
      11 -80.6537      12 -80.6245      13 -81.2944      14 -81.2512      15 -81.0978
      16 -81.0683      17 -81.1195      18 -81.0970      19 -80.2707      20 -80.2985
      21 -80.5368      22 -80.4999      23 -80.3562      24 -80.3979      25 -80.1124
      26 -81.3046      27 -80.6715      28 -80.7729      29 -80.3731      30 -81.4657
      31 -80.1928      32 -80.1546      33 -80.4334      34 -80.4605      35 -80.4697
      36 -80.0260      37 -81.3412      38 -81.2806      39 -81.1044      40 -81.0257
      41 -81.2191      42 -80.9908      43 -80.4453      44 -80.5769      45 -80.5097
      46 -80.4163      47 -80.4276      48 -80.5110      49 -71.5259      50 -71.2611
      51 -71.6897      52 -71.3217      53 -71.3207      54 -71.0129      55 -71.4704
      56 -71.4030      57 -73.9026      58 -73.8630      59 -73.6083      60 -73.7398
      61 -73.8665      62 -73.6346      63 -73.7320      64 -91.4277      65 -91.4108
      66 -91.3175      67 -91.5969      68 -91.1814      69 -91.2373      70 -91.2379
      71 -91.4934      72 -91.2474      73 -91.4695      74 -91.3316      75 -91.5406
      76 -91.0692      77 -91.2670      78 -91.2943      79 -91.5075
```

The point-charge model gives +0.136 eV for the images. Beyond 5.55 Å the 38 far atoms' potentials differ from the model's by +0.176 V, with a scatter of 0.059 V. So E_corr = 0.136 − (−1)(0.176) = +0.312 eV.

E_defect − E_perfect = −1401.9024 − (−1429.0665) = 27.164 eV.

With the second sampling of k the same atoms gave this.

```
   1 F= -.14019028E+04 E0= -.14019028E+04  d E =-.220803E-21  mag=    -0.0000
```

There the difference is −1401.9028 − (−1429.0803) = 27.177 eV. The error bar is √(0.013² + 0.059² + 0.011²), which is rounded to 0.06 eV.

Against the pure elements, with E_F = 0, E_f = 27.164 + (0.312) + (−23.984) + (−1)(2.542) = 0.95 ± 0.06 eV. It becomes 0.95 + (0.12) = 1.08 eV when Tl-rich and 0.95 + (0.13) = 1.08 eV when Tl-poor.

##### Charge −1, another start, started with one Tl oxidised by two

VASP printed this energy after each step of the relaxation, in eV, and then these last iterations.

```
   1 F= -.13801260E+04 E0= -.13801209E+04  d E =-.102043E-01
   1 F= -.13925471E+04 E0= -.13925448E+04  d E =-.446329E-02
   1 F= -.13957274E+04 E0= -.13957254E+04  d E =-.392435E-02
   1 F= -.13979134E+04 E0= -.13979113E+04  d E =-.406221E-02
   1 F= -.13993669E+04 E0= -.13993659E+04  d E =-.198235E-02
   1 F= -.14008729E+04 E0= -.14008729E+04  d E =-.667073E-19
   1 F= -.14009155E+04 E0= -.14009155E+04  d E =-.232971E-25
   1 F= -.14013577E+04 E0= -.14013577E+04  d E =-.506579E-16
   1 F= -.14014165E+04 E0= -.14014165E+04  d E =-.851016E-25
   1 F= -.14014729E+04 E0= -.14014729E+04  d E =-.717086E-19
   1 F= -.14015115E+04 E0= -.14015115E+04  d E =-.980745E-30
   1 F= -.14015714E+04 E0= -.14015714E+04  d E =-.356976E-22
   1 F= -.14016020E+04 E0= -.14016020E+04  d E =-.127108E-19
   1 F= -.14016348E+04 E0= -.14016348E+04  d E =-.142609E-29
   1 F= -.14016591E+04 E0= -.14016591E+04  d E =-.382102E-20
   1 F= -.14016835E+04 E0= -.14016835E+04  d E =-.172957E-20
   1 F= -.14016989E+04 E0= -.14016989E+04  d E =-.197700E-18
   1 F= -.14017079E+04 E0= -.14017079E+04  d E =-.277929E-16
   1 F= -.14017122E+04 E0= -.14017122E+04  d E =-.607178E-20
   1 F= -.14017156E+04 E0= -.14017156E+04  d E =-.145915E-14

       N       E                     dE             d eps       ncg     rms          rms(c)
...
DAV:   6    -0.140171765766E+04    0.69670E-02   -0.42567E-02   856   0.589E-01    0.512E-01
DAV:   7    -0.140171642648E+04    0.12312E-02   -0.19973E-02   872   0.377E-01    0.297E-01
DAV:   8    -0.140171605360E+04    0.37289E-03   -0.61183E-03   872   0.217E-01    0.177E-01
DAV:   9    -0.140171574589E+04    0.30771E-03   -0.97098E-04   592   0.112E-01    0.124E-01
DAV:  10    -0.140171566375E+04    0.82131E-04   -0.23402E-03   784   0.161E-01    0.809E-02
DAV:  11    -0.140171562693E+04    0.36829E-04   -0.72309E-04   584   0.861E-02
   1 F= -.14017156E+04 E0= -.14017156E+04  d E =-.145915E-14

  free  energy   TOTEN  =     -1401.71562693 eV
  energy  without entropy=    -1401.71562693  energy(sigma->0) =    -1401.71562693
```

It has 2 holes more than the nominal charges would give. It started from the atoms of charge −2, with that cation's neighbours drawn in. In 20 steps F fell by 21.59 eV, E0 ended at −1401.7156 eV, and the largest force ended at 0.142 eV/Å. Its electrons are even in number, and this run had no unpaired spins. The relaxation and the second sampling of k took 60 min of wall time on 16 CPU cores.

Its atoms are F 1 to 48, Ga 49 to 56, Rh 57 to 63 and Tl 64 to 79. These are the relaxed atoms nearest to the defect, and any others that moved far.

| Atom | From the defect (Å) | Offset x, y, z (Å) | Moved (Å) |
|---|---|---|---|
| F25 | 2.02 | 0.03 1.12 1.68 | 0.04 |
| F29 | 2.18 | −0.25 −1.50 −1.56 | 0.12 |
| Tl75 | 2.36 | 1.84 1.22 −0.84 | 0.38 |
| F3 | 2.39 | −1.78 −1.17 1.08 | 0.16 |
| F36 | 2.49 | 0.95 −1.94 1.23 | 0.15 |
| Rh60 | 2.59 | −0.73 1.99 −1.48 | 0.29 |
| Ga54 | 3.21 | −0.71 −2.46 1.94 | 0.04 |
| F14 | 3.35 | −0.89 0.76 −3.14 | 0.24 |
| F42 | 3.36 | −0.70 3.29 0.11 | 0.15 |
| Tl76 | 3.41 | 1.85 −0.12 2.86 | 0.21 |
| Ga53 | 3.44 | −0.96 2.66 1.95 | 0.10 |
| Tl67 | 3.47 | −3.19 1.08 −0.86 | 0.17 |
| F45 | 3.50 | 1.53 −0.27 −3.14 | 0.18 |
| F10 | 3.51 | −2.58 1.88 1.46 | 0.11 |
| F44 | 4.12 | 1.17 3.35 −2.09 | 0.35 |

VASP's levels round the last filled one were these, in eV.

```
 k-point     1 :       0.2300    0.2700    0.2920
  band No.  band energies     occupation
    351       3.0645      2.00000
    352       3.1670      2.00000
    353       3.1886      2.00000
    354       3.2091      2.00000
    355       3.2282      2.00000
    356       3.2745      2.00000
    357       3.8953      0.00000
    358       4.2497      0.00000
    359       4.3551      0.00000
    360       4.4688      0.00000
    361       5.0168      0.00000
    362       5.0715      0.00000
```

The mean potential at the atoms differs from the perfect cell's so that +0.153 eV is added to each, and the perfect cell's highest filled level, 3.460 eV, is taken away. The shares are from VASP's projections on the atoms.

| Band | Level (eV) | Filling | Atoms spanned | Largest shares |
|---|---|---|---|---|
| 356 | −0.03 | 1.00 | 2.8 | Rh63 48%, Rh57 35%, Rh59 4% |
| 357 | 0.59 | 0.00 | 4.1 | Rh60 38%, Rh63 24%, Rh57 19% |

VASP's potentials at the atoms were these, in eV.

```
       1 -81.3111       2 -81.1431       3 -80.0201       4 -80.6701       5 -81.5458
       6 -81.6194       7 -80.2597       8 -80.2080       9 -80.4373      10 -80.4829
      11 -80.6774      12 -80.6215      13 -81.2471      14 -81.3637      15 -81.0934
      16 -81.2391      17 -81.1603      18 -81.1508      19 -80.2799      20 -80.1689
      21 -80.4873      22 -80.4981      23 -80.3636      24 -80.3953      25 -80.0434
      26 -81.3412      27 -80.8020      28 -80.8356      29 -80.3440      30 -81.5245
      31 -80.2121      32 -80.1957      33 -80.4819      34 -80.4074      35 -80.4863
      36 -80.0513      37 -81.3470      38 -81.3602      39 -81.1272      40 -80.9995
      41 -81.2127      42 -81.1276      43 -80.3926      44 -80.5742      45 -80.5580
      46 -80.4581      47 -80.3993      48 -80.4946      49 -71.5182      50 -71.3038
      51 -71.6846      52 -71.2993      53 -71.3556      54 -71.0465      55 -71.5094
      56 -71.3629      57 -73.9427      58 -73.9307      59 -73.6518      60 -73.9431
      61 -73.9442      62 -73.6704      63 -73.5342      64 -91.4300      65 -91.4378
      66 -91.3126      67 -91.5623      68 -91.2059      69 -91.2544      70 -91.2098
      71 -91.5824      72 -91.2023      73 -91.4411      74 -91.3242      75 -91.5430
      76 -91.0774      77 -91.3025      78 -91.3181      79 -91.5674
```

The point-charge model gives +0.136 eV for the images. Beyond 5.55 Å the 39 far atoms' potentials differ from the model's by +0.183 V, with a scatter of 0.057 V. So E_corr = 0.136 − (−1)(0.183) = +0.319 eV.

E_defect − E_perfect = −1401.7156 − (−1429.0665) = 27.351 eV.

With the second sampling of k the same atoms gave this.

```
   1 F= -.14017293E+04 E0= -.14017293E+04  d E =-.368527E-15
```

There the difference is −1401.7293 − (−1429.0803) = 27.351 eV. The error bar is √(0.000² + 0.057² + 0.017²), which is rounded to 0.06 eV.

Against the pure elements, with E_F = 0, E_f = 27.351 + (0.319) + (−23.984) + (−1)(2.542) = 1.14 ± 0.06 eV. It becomes 1.14 + (0.12) = 1.27 eV when Tl-rich and 1.14 + (0.13) = 1.27 eV when Tl-poor. The first start shown for this charge has a formation energy lower by 0.193 eV, and that one counts.

Another start, from the atoms of charge −2, ended at nearly the same energy, in 73 min of wall time on 16 CPU cores.

```
1 F= -.14017138E+04 E0= -.14017138E+04  d E =-.176982E-18
```

##### Charge −2

VASP printed this energy after each step of the relaxation, in eV, and then these last iterations.

```
   1 F= -.13966031E+04 E0= -.13966004E+04  d E =-.542919E-02  mag=     1.0000
   1 F= -.13976516E+04 E0= -.13976470E+04  d E =-.139765E+04  mag=     1.0000
   2 F= -.13977681E+04 E0= -.13977670E+04  d E =-.139777E+04  mag=     1.0000
   3 F= -.13978143E+04 E0= -.13978143E+04  d E =-.139781E+04  mag=     1.0000
   4 F= -.13979125E+04 E0= -.13979125E+04  d E =-.139791E+04  mag=     1.0000
   5 F= -.13978908E+04 E0= -.13978908E+04  d E =-.139789E+04  mag=     1.0000
   6 F= -.13979537E+04 E0= -.13979537E+04  d E =-.139795E+04  mag=     1.0000
   7 F= -.13979697E+04 E0= -.13979697E+04  d E =-.139797E+04  mag=     1.0000
   8 F= -.13979849E+04 E0= -.13979849E+04  d E =-.139798E+04  mag=     1.0000
   9 F= -.13979829E+04 E0= -.13979829E+04  d E =-.139798E+04  mag=     1.0000
  10 F= -.13980011E+04 E0= -.13980011E+04  d E =-.139800E+04  mag=     1.0000
  11 F= -.13980080E+04 E0= -.13980080E+04  d E =-.139801E+04  mag=     1.0000
  12 F= -.13980161E+04 E0= -.13980161E+04  d E =-.139802E+04  mag=     1.0000
  13 F= -.13980200E+04 E0= -.13980200E+04  d E =-.139802E+04  mag=     1.0000
  14 F= -.13980277E+04 E0= -.13980277E+04  d E =-.139803E+04  mag=     1.0000
  15 F= -.13980346E+04 E0= -.13980346E+04  d E =-.139803E+04  mag=     1.0000
  16 F= -.13979657E+04 E0= -.13979657E+04  d E =-.139797E+04  mag=     1.0000
  17 F= -.13980442E+04 E0= -.13980442E+04  d E =-.139804E+04  mag=     1.0000
  18 F= -.13980444E+04 E0= -.13980444E+04  d E =-.139804E+04  mag=     1.0000
  19 F= -.13980586E+04 E0= -.13980586E+04  d E =-.139806E+04  mag=     1.0000
  20 F= -.13980577E+04 E0= -.13980577E+04  d E =-.139806E+04  mag=     1.0000
  21 F= -.13980674E+04 E0= -.13980674E+04  d E =-.139807E+04  mag=     1.0000
  22 F= -.13980721E+04 E0= -.13980721E+04  d E =-.139807E+04  mag=     1.0000
  23 F= -.13980762E+04 E0= -.13980762E+04  d E =-.139808E+04  mag=     1.0000
  24 F= -.13980209E+04 E0= -.13980209E+04  d E =-.139802E+04  mag=     1.0000
  25 F= -.13980805E+04 E0= -.13980805E+04  d E =-.139808E+04  mag=     1.0000
  26 F= -.13980742E+04 E0= -.13980742E+04  d E =-.139807E+04  mag=     1.0000
  27 F= -.13980877E+04 E0= -.13980877E+04  d E =-.139809E+04  mag=     1.0000
  28 F= -.13980901E+04 E0= -.13980901E+04  d E =-.139809E+04  mag=     1.0000
  29 F= -.13980969E+04 E0= -.13980969E+04  d E =-.139810E+04  mag=     1.0000
  30 F= -.13980960E+04 E0= -.13980960E+04  d E =-.139810E+04  mag=     1.0000
  31 F= -.13980987E+04 E0= -.13980987E+04  d E =-.139810E+04  mag=     1.0000
  32 F= -.13981075E+04 E0= -.13981075E+04  d E =-.139811E+04  mag=     1.0000
  33 F= -.13981083E+04 E0= -.13981083E+04  d E =-.139811E+04  mag=     1.0000
  34 F= -.13981118E+04 E0= -.13981118E+04  d E =-.139811E+04  mag=     1.0000
  35 F= -.13980994E+04 E0= -.13980994E+04  d E =-.139810E+04  mag=     1.0000
  36 F= -.13981133E+04 E0= -.13981133E+04  d E =-.139811E+04  mag=     1.0000
  37 F= -.13980736E+04 E0= -.13980736E+04  d E =-.139807E+04  mag=     1.0000
  38 F= -.13981136E+04 E0= -.13981136E+04  d E =-.139811E+04  mag=     1.0000
  39 F= -.13981149E+04 E0= -.13981149E+04  d E =-.139811E+04  mag=     1.0000
  40 F= -.13980053E+04 E0= -.13980053E+04  d E =-.139801E+04  mag=     1.0000
  41 F= -.13981139E+04 E0= -.13981139E+04  d E =-.139811E+04  mag=     1.0000
   1 F= -.13981147E+04 E0= -.13981147E+04  d E =-.528963E-26  mag=     1.0000

       N       E                     dE             d eps       ncg     rms          rms(c)
DAV:   1    -0.139811471679E+04   -0.13981E+04   -0.38922E-05   768   0.886E-03    0.156E-02
DAV:   2    -0.139811471673E+04    0.53915E-07   -0.70434E-06   768   0.655E-03    0.146E-02
DAV:   3    -0.139811471680E+04   -0.65949E-07   -0.34942E-06   756   0.341E-03
   1 F= -.13981147E+04 E0= -.13981147E+04  d E =-.528963E-26  mag=     1.0000

  free  energy   TOTEN  =     -1398.11471680 eV
  energy  without entropy=    -1398.11471680  energy(sigma->0) =    -1398.11471680
```

It has 1 hole more than the nominal charges would give. It started from the perfect crystal's positions, with the bonds round one or two ions bent to hold the extra charge, slightly shaken. In 43 steps F fell by 1.51 eV, E0 ended at −1398.1147 eV, and the largest force ended at 0.107 eV/Å. The cell's moment is 1.00 μB. The relaxation and the second sampling of k took 206 min of wall time on 16 CPU cores.

Its atoms are F 1 to 48, Ga 49 to 56, Rh 57 to 63 and Tl 64 to 79. These are the relaxed atoms nearest to the defect, and any others that moved far or hold much spin, with the moments that VASP found in their spheres.

| Atom | From the defect (Å) | Offset x, y, z (Å) | Moved (Å) | Moment (μB) |
|---|---|---|---|---|
| F25 | 1.91 | 0.01 1.05 1.60 | 0.12 | 0.00 |
| F29 | 2.23 | −0.31 −1.56 −1.56 | 0.22 | 0.00 |
| Rh60 | 2.43 | −0.93 1.78 −1.36 | 0.09 | 0.84 |
| F3 | 2.43 | −1.81 −1.19 1.12 | 0.20 | 0.00 |
| F36 | 2.50 | 0.93 −1.96 1.24 | 0.15 | 0.00 |
| Tl75 | 2.60 | 1.84 1.50 −1.08 | 0.58 | −0.01 |
| Ga54 | 3.23 | −0.72 −2.47 1.95 | 0.02 | 0.00 |
| F42 | 3.31 | −0.81 3.20 0.16 | 0.03 | 0.00 |
| F14 | 3.34 | −1.09 0.62 −3.10 | 0.04 | 0.00 |
| Ga53 | 3.38 | −0.98 2.57 1.96 | 0.16 | 0.00 |
| Tl76 | 3.39 | 1.86 −0.05 2.83 | 0.22 | 0.00 |
| Tl64 | 3.42 | 2.52 −2.00 −1.17 | 0.35 | 0.00 |
| F45 | 3.50 | 1.41 −0.27 −3.19 | 0.15 | 0.00 |
| F10 | 3.50 | −2.61 1.77 1.53 | 0.05 | 0.00 |
| F44 | 4.51 | 1.49 3.86 −1.80 | 0.96 | 0.00 |
| Rh63 | 5.05 | 4.49 1.82 −1.43 | 0.11 | −0.33 |
| F48 | 5.46 | 2.11 2.71 −4.25 | 0.54 | 0.00 |
| Rh57 | 5.48 | 5.48 −0.03 −0.05 | 0.10 | 0.40 |
| F47 | 5.49 | −2.16 −4.36 −2.53 | 0.81 | 0.00 |
| F20 | 5.76 | −4.17 3.46 −1.96 | 0.52 | 0.00 |
| F23 | 5.99 | 3.16 −4.53 −2.29 | 0.44 | 0.00 |
| F43 | 6.58 | 2.24 2.11 5.82 | 0.46 | 0.00 |

VASP's levels round the last filled one were these, in eV.

```
 spin component 1
 k-point     1 :       0.2300    0.2700    0.2920
  band No.  band energies     occupation
    352       3.1631      1.00000
    353       3.1754      1.00000
    354       3.1917      1.00000
    355       3.5194      1.00000
    356       3.6706      1.00000
    357       3.6922      1.00000
    358       4.2714      0.00000
    359       4.4120      0.00000
    360       4.4815      0.00000
    361       5.0369      0.00000
    362       5.0728      0.00000
    363       5.3234      0.00000
 spin component 2
 k-point     1 :       0.2300    0.2700    0.2920
  band No.  band energies     occupation
    351       3.1452      1.00000
    352       3.1651      1.00000
    353       3.1835      1.00000
    354       3.3912      1.00000
    355       3.6766      1.00000
    356       3.7300      1.00000
    357       4.2743      0.00000
    358       4.4605      0.00000
    359       4.6417      0.00000
    360       5.0244      0.00000
    361       5.0515      0.00000
    362       5.1064      0.00000
```

The mean potential at the atoms differs from the perfect cell's so that +0.119 eV is added to each, and the perfect cell's highest filled level, 3.460 eV, is taken away. The shares are from VASP's projections on the atoms.

| Spin | Band | Level (eV) | Filling | Atoms spanned | Largest shares |
|---|---|---|---|---|---|
| up | 355 | 0.18 | 1.00 | 3.7 | Rh63 40%, Rh57 31%, Rh60 10% |
| up | 356 | 0.33 | 1.00 | 2.2 | Rh63 56%, Rh57 37% |
| up | 357 | 0.35 | 1.00 | 2.3 | Rh63 54%, Rh57 38% |
| up | 358 | 0.93 | 0.00 | 6.1 | Rh58 28%, Rh59 19%, Rh61 18% |
| down | 355 | 0.34 | 1.00 | 2.3 | Rh63 48%, Rh57 46% |
| down | 356 | 0.39 | 1.00 | 2.7 | Rh63 47%, Rh57 37%, Rh60 8% |
| down | 357 | 0.93 | 0.00 | 5.7 | Rh58 28%, Rh59 20%, Rh61 19% |

But the nominal charges don't describe this state. The highest filled orbital is led by Rh63, where an electron's potential energy has changed by +0.6 eV, so that ion has been reduced.

VASP's potentials at the atoms were these, in eV.

```
       1 -81.1660       2 -81.2022       3 -80.0864       4 -80.6859       5 -81.4908
       6 -81.6291       7 -80.2668       8 -80.2448       9 -80.5184      10 -80.3338
      11 -80.7326      12 -80.6216      13 -81.3899      14 -81.2156      15 -81.0289
      16 -80.8662      17 -81.1818      18 -81.0360      19 -80.5032      20 -80.2071
      21 -80.5846      22 -80.4734      23 -80.3457      24 -80.4325      25 -80.0495
      26 -81.4194      27 -80.5414      28 -80.8373      29 -80.4621      30 -81.5441
      31 -80.2264      32 -80.2017      33 -80.4652      34 -80.3623      35 -80.5529
      36 -80.1038      37 -81.4179      38 -81.2196      39 -81.1259      40 -80.9291
      41 -81.2337      42 -80.9378      43 -80.5385      44 -80.2534      45 -80.5663
      46 -80.4021      47 -80.2916      48 -80.4647      49 -71.5177      50 -71.2948
      51 -71.7031      52 -71.3326      53 -71.3178      54 -71.1065      55 -71.5248
      56 -71.3278      57 -73.1989      58 -73.9498      59 -73.7183      60 -73.2358
      61 -73.9356      62 -73.7389      63 -72.9276      64 -91.4496      65 -91.4870
      66 -91.4064      67 -91.2670      68 -91.2175      69 -91.3692      70 -91.2042
      71 -91.6400      72 -91.2309      73 -91.5512      74 -91.4003      75 -91.2259
      76 -91.0863      77 -91.3892      78 -91.2653      79 -91.6069
```

The point-charge model gives +0.544 eV for the images. Beyond 5.55 Å the 35 far atoms' potentials differ from the model's by +0.161 V, with a scatter of 0.090 V. So E_corr = 0.544 − (−2)(0.161) = +0.867 eV.

E_defect − E_perfect = −1398.1147 − (−1429.0665) = 30.952 eV.

With the second sampling of k the same atoms gave this.

```
   1 F= -.13981431E+04 E0= -.13981431E+04  d E =-.360593E-11  mag=     1.0000
```

There the difference is −1398.1431 − (−1429.0803) = 30.937 eV. The error bar is √(0.015² + 0.179² + 0.003²), which is rounded to 0.18 eV.

Against the pure elements, with E_F = 0, E_f = 30.952 + (0.867) + (−23.984) + (−2)(2.542) = 2.75 ± 0.18 eV. It becomes 2.75 + (0.12) = 2.88 eV when Tl-rich and 2.75 + (0.13) = 2.88 eV when Tl-poor.

##### Charge −2, another start, from the atoms of charge −1

VASP printed this energy after each step of the relaxation, in eV, and then these last iterations.

```
   1 F= -.13977063E+04 E0= -.13977041E+04  d E =-.442389E-02  mag=     1.0000
   1 F= -.13978043E+04 E0= -.13978043E+04  d E =-.139780E+04  mag=     1.0000
   2 F= -.13978322E+04 E0= -.13978322E+04  d E =-.139783E+04  mag=     1.0000
   3 F= -.13978228E+04 E0= -.13978228E+04  d E =-.139782E+04  mag=     1.0000
   4 F= -.13979150E+04 E0= -.13979150E+04  d E =-.139792E+04  mag=     1.0000
   5 F= -.13979091E+04 E0= -.13979091E+04  d E =-.139791E+04  mag=     1.0000
   6 F= -.13979550E+04 E0= -.13979550E+04  d E =-.139796E+04  mag=     1.0000
   7 F= -.13979442E+04 E0= -.13979442E+04  d E =-.139794E+04  mag=     1.0000
   8 F= -.13979732E+04 E0= -.13979732E+04  d E =-.139797E+04  mag=     1.0000
   9 F= -.13979738E+04 E0= -.13979738E+04  d E =-.139797E+04  mag=     1.0000
  10 F= -.13979882E+04 E0= -.13979882E+04  d E =-.139799E+04  mag=     1.0000
  11 F= -.13979895E+04 E0= -.13979895E+04  d E =-.139799E+04  mag=     1.0000
  12 F= -.13979965E+04 E0= -.13979965E+04  d E =-.139800E+04  mag=     1.0000
  13 F= -.13979973E+04 E0= -.13979973E+04  d E =-.139800E+04  mag=     1.0000
  14 F= -.13980046E+04 E0= -.13980046E+04  d E =-.139800E+04  mag=     1.0000
  15 F= -.13980014E+04 E0= -.13980014E+04  d E =-.139800E+04  mag=     1.0000
  16 F= -.13980098E+04 E0= -.13980098E+04  d E =-.139801E+04  mag=     1.0000
  17 F= -.13980030E+04 E0= -.13980030E+04  d E =-.139800E+04  mag=     1.0000
  18 F= -.13980123E+04 E0= -.13980123E+04  d E =-.139801E+04  mag=     1.0000
  19 F= -.13979944E+04 E0= -.13979944E+04  d E =-.139799E+04  mag=     1.0000
  20 F= -.13980155E+04 E0= -.13980155E+04  d E =-.139802E+04  mag=     1.0000
  21 F= -.13980151E+04 E0= -.13980151E+04  d E =-.139802E+04  mag=     1.0000
  22 F= -.13980176E+04 E0= -.13980176E+04  d E =-.139802E+04  mag=     1.0000
  23 F= -.13980216E+04 E0= -.13980216E+04  d E =-.139802E+04  mag=     1.0000
  24 F= -.13980232E+04 E0= -.13980232E+04  d E =-.139802E+04  mag=     1.0000
  25 F= -.13972165E+04 E0= -.13972165E+04  d E =-.139722E+04  mag=     1.0000
  26 F= -.13980222E+04 E0= -.13980222E+04  d E =-.139802E+04  mag=     1.0000
  27 F= -.13980203E+04 E0= -.13980203E+04  d E =-.139802E+04  mag=     1.0000
  28 F= -.13980288E+04 E0= -.13980288E+04  d E =-.139803E+04  mag=     1.0000
  29 F= -.13979897E+04 E0= -.13979897E+04  d E =-.139799E+04  mag=     1.0000
  30 F= -.13980343E+04 E0= -.13980343E+04  d E =-.139803E+04  mag=     1.0000
  31 F= -.13980349E+04 E0= -.13980349E+04  d E =-.139803E+04  mag=     1.0000
  32 F= -.13980305E+04 E0= -.13980305E+04  d E =-.139803E+04  mag=     1.0000
  33 F= -.13980392E+04 E0= -.13980392E+04  d E =-.139804E+04  mag=     1.0000
  34 F= -.13980399E+04 E0= -.13980399E+04  d E =-.139804E+04  mag=     1.0000
  35 F= -.13980336E+04 E0= -.13980336E+04  d E =-.139803E+04  mag=     1.0000
  36 F= -.13980454E+04 E0= -.13980454E+04  d E =-.139805E+04  mag=     1.0000
  37 F= -.13980383E+04 E0= -.13980383E+04  d E =-.139804E+04  mag=     1.0000
  38 F= -.13980468E+04 E0= -.13980468E+04  d E =-.139805E+04  mag=     1.0000
  39 F= -.13979476E+04 E0= -.13979476E+04  d E =-.139795E+04  mag=     1.0000
  40 F= -.13980478E+04 E0= -.13980478E+04  d E =-.139805E+04  mag=     1.0000
  41 F= -.13980399E+04 E0= -.13980399E+04  d E =-.139804E+04  mag=     1.0000
  42 F= -.13980491E+04 E0= -.13980491E+04  d E =-.139805E+04  mag=     1.0000
  43 F= -.13976689E+04 E0= -.13976689E+04  d E =-.139767E+04  mag=     1.0000
   1 F= -.13980501E+04 E0= -.13980501E+04  d E =-.124935E-23  mag=     1.0000

       N       E                     dE             d eps       ncg     rms          rms(c)
DAV:   1    -0.139805008162E+04   -0.13981E+04   -0.75628E-04   816   0.699E-02    0.879E-02
DAV:   2    -0.139805006360E+04    0.18026E-04   -0.12975E-04   800   0.310E-02    0.799E-02
DAV:   3    -0.139805005217E+04    0.11422E-04   -0.43552E-05   768   0.178E-02
   1 F= -.13980501E+04 E0= -.13980501E+04  d E =-.124935E-23  mag=     1.0000

  free  energy   TOTEN  =     -1398.05005217 eV
  energy  without entropy=    -1398.05005217  energy(sigma->0) =    -1398.05005217
```

It has 1 hole more than the nominal charges would give. It started from an earlier relaxed structure of charge −1, whose atoms had ended in other places. In 45 steps F fell by 0.34 eV, E0 ended at −1398.0501 eV, and the largest force ended at 0.055 eV/Å. The cell's moment is 1.00 μB. The relaxation and the second sampling of k took 132 min of wall time on 16 CPU cores.

Its atoms are F 1 to 48, Ga 49 to 56, Rh 57 to 63 and Tl 64 to 79. These are the relaxed atoms nearest to the defect, and any others that moved far or hold much spin, with the moments that VASP found in their spheres.

| Atom | From the defect (Å) | Offset x, y, z (Å) | Moved (Å) | Moment (μB) |
|---|---|---|---|---|
| F25 | 1.99 | −0.06 1.07 1.67 | 0.14 | 0.00 |
| F29 | 2.22 | −0.30 −1.55 −1.55 | 0.22 | 0.00 |
| F3 | 2.41 | −1.77 −1.20 1.11 | 0.20 | 0.00 |
| Rh60 | 2.46 | −1.01 1.78 −1.36 | 0.12 | 1.10 |
| Tl75 | 2.47 | 1.88 1.32 −0.90 | 0.39 | 0.00 |
| F36 | 2.51 | 0.96 −1.96 1.24 | 0.16 | 0.00 |
| Ga54 | 3.23 | −0.69 −2.48 1.95 | 0.04 | 0.00 |
| F42 | 3.36 | −0.90 3.23 0.17 | 0.10 | 0.00 |
| F14 | 3.36 | −1.16 0.58 −3.10 | 0.13 | 0.00 |
| Tl76 | 3.38 | 1.85 −0.07 2.83 | 0.24 | 0.00 |
| Ga53 | 3.43 | −1.05 2.61 1.97 | 0.12 | 0.00 |
| Tl64 | 3.48 | 2.53 −2.06 −1.21 | 0.27 | 0.00 |
| F45 | 3.49 | 1.38 −0.21 −3.19 | 0.13 | 0.00 |
| Ga55 | 3.53 | −0.26 −1.09 −3.35 | 0.15 | 0.00 |
| F44 | 4.22 | 1.27 3.40 −2.15 | 0.34 | 0.00 |
| Rh57 | 5.51 | 5.51 −0.04 −0.02 | 0.10 | −0.21 |
| F47 | 5.67 | −2.39 −4.64 −2.20 | 0.31 | 0.00 |
| F20 | 5.77 | −4.18 3.46 −1.98 | 0.48 | 0.00 |
| F23 | 5.97 | 3.15 −4.53 −2.26 | 0.40 | 0.00 |

VASP's levels round the last filled one were these, in eV.

```
 spin component 1
 k-point     1 :       0.2300    0.2700    0.2920
  band No.  band energies     occupation
    352       3.1867      1.00000
    353       3.2083      1.00000
    354       3.3575      1.00000
    355       3.6341      1.00000
    356       3.7562      1.00000
    357       3.8812      1.00000
    358       4.3138      0.00000
    359       4.4732      0.00000
    360       4.5258      0.00000
    361       5.0759      0.00000
    362       5.0901      0.00000
    363       5.4217      0.00000
 spin component 2
 k-point     1 :       0.2300    0.2700    0.2920
  band No.  band energies     occupation
    351       3.1873      1.00000
    352       3.2094      1.00000
    353       3.3638      1.00000
    354       3.6582      1.00000
    355       3.7357      1.00000
    356       3.7956      1.00000
    357       4.3151      0.00000
    358       4.4847      0.00000
    359       4.5807      0.00000
    360       5.0626      0.00000
    361       5.0868      0.00000
    362       5.2053      0.00000
```

The mean potential at the atoms differs from the perfect cell's so that +0.120 eV is added to each, and the perfect cell's highest filled level, 3.460 eV, is taken away. The shares are from VASP's projections on the atoms.

| Spin | Band | Level (eV) | Filling | Atoms spanned | Largest shares |
|---|---|---|---|---|---|
| up | 355 | 0.29 | 1.00 | 2.7 | Rh63 57%, Rh57 19%, Rh60 8% |
| up | 356 | 0.42 | 1.00 | 2.2 | Rh63 56%, Rh57 38% |
| up | 357 | 0.54 | 1.00 | 2.5 | Rh63 57%, Rh57 27%, Rh60 8% |
| up | 358 | 0.97 | 0.00 | 5.9 | Rh61 27%, Rh62 20%, Rh58 19% |
| down | 354 | 0.32 | 1.00 | 2.9 | Rh63 55%, Rh60 16%, Rh57 11% |
| down | 355 | 0.40 | 1.00 | 2.1 | Rh63 60%, Rh57 34% |
| down | 356 | 0.46 | 1.00 | 2.1 | Rh63 61%, Rh57 33% |
| down | 357 | 0.97 | 0.00 | 5.8 | Rh61 27%, Rh62 20%, Rh58 19% |

VASP's potentials at the atoms were these, in eV.

```
       1 -81.2155       2 -81.1910       3 -80.1171       4 -80.6880       5 -81.5198
       6 -81.6417       7 -80.2601       8 -80.2640       9 -80.5248      10 -80.3366
      11 -80.7380      12 -80.6125      13 -81.3725      14 -81.1891      15 -81.0614
      16 -80.8833      17 -81.1477      18 -81.0235      19 -80.4812      20 -80.1726
      21 -80.6563      22 -80.4870      23 -80.3072      24 -80.4311      25 -80.0108
      26 -81.3812      27 -80.6949      28 -80.8322      29 -80.4230      30 -81.5525
      31 -80.2500      32 -80.2085      33 -80.4342      34 -80.4071      35 -80.5768
      36 -80.1381      37 -81.3951      38 -81.2267      39 -81.1016      40 -80.9703
      41 -81.2323      42 -80.8544      43 -80.5644      44 -80.2865      45 -80.5382
      46 -80.4176      47 -80.3658      48 -80.4894      49 -71.5232      50 -71.3117
      51 -71.7183      52 -71.2970      53 -71.2826      54 -71.1242      55 -71.5111
      56 -71.3521      57 -73.3311      58 -73.8650      59 -73.7255      60 -73.1976
      61 -73.9209      62 -73.7320      63 -72.6758      64 -91.4123      65 -91.5626
      66 -91.4392      67 -91.3031      68 -91.2167      69 -91.3664      70 -91.2434
      71 -91.5915      72 -91.2376      73 -91.5515      74 -91.4156      75 -91.0664
      76 -91.1082      77 -91.4293      78 -91.2963      79 -91.5991
```

The point-charge model gives +0.544 eV for the images. Beyond 5.55 Å the 38 far atoms' potentials differ from the model's by +0.162 V, with a scatter of 0.092 V. So E_corr = 0.544 − (−2)(0.162) = +0.868 eV.

E_defect − E_perfect = −1398.0501 − (−1429.0665) = 31.016 eV.

With the second sampling of k the same atoms gave this.

```
   1 F= -.13980789E+04 E0= -.13980789E+04  d E =-.297343E-21  mag=     1.0000
```

There the difference is −1398.0789 − (−1429.0803) = 31.001 eV. The error bar is √(0.015² + 0.184² + 0.006²), which is rounded to 0.19 eV.

Against the pure elements, with E_F = 0, E_f = 31.016 + (0.868) + (−23.984) + (−2)(2.542) = 2.82 ± 0.19 eV. It becomes 2.82 + (0.12) = 2.94 eV when Tl-rich and 2.82 + (0.13) = 2.94 eV when Tl-poor. The first start shown for this charge has a formation energy lower by 0.066 eV, and that one counts.

##### Charge −3

VASP printed this energy after each step of the relaxation, in eV, and then these last iterations.

```
   1 F= -.13921677E+04 E0= -.13921665E+04  d E =-.248906E-02
   1 F= -.13930965E+04 E0= -.13930941E+04  d E =-.139310E+04
   2 F= -.13932104E+04 E0= -.13932081E+04  d E =-.139321E+04
   3 F= -.13932415E+04 E0= -.13932388E+04  d E =-.139324E+04
   4 F= -.13933145E+04 E0= -.13933119E+04  d E =-.139331E+04
   5 F= -.13933555E+04 E0= -.13933532E+04  d E =-.139336E+04
   6 F= -.13933628E+04 E0= -.13933601E+04  d E =-.139336E+04
   7 F= -.13933890E+04 E0= -.13933867E+04  d E =-.139339E+04
   8 F= -.13933931E+04 E0= -.13933910E+04  d E =-.139339E+04
   9 F= -.13934091E+04 E0= -.13934070E+04  d E =-.139341E+04
  10 F= -.13934163E+04 E0= -.13934143E+04  d E =-.139342E+04
  11 F= -.13934255E+04 E0= -.13934233E+04  d E =-.139343E+04
  12 F= -.13934474E+04 E0= -.13934452E+04  d E =-.139345E+04
  13 F= -.13934626E+04 E0= -.13934602E+04  d E =-.139346E+04
  14 F= -.13934796E+04 E0= -.13934770E+04  d E =-.139348E+04
  15 F= -.13935012E+04 E0= -.13934987E+04  d E =-.139350E+04
  16 F= -.13934999E+04 E0= -.13934974E+04  d E =-.139350E+04
  17 F= -.13934948E+04 E0= -.13934914E+04  d E =-.139349E+04
  18 F= -.13935135E+04 E0= -.13935109E+04  d E =-.139351E+04
  19 F= -.13935403E+04 E0= -.13935375E+04  d E =-.139354E+04
  20 F= -.13935449E+04 E0= -.13935422E+04  d E =-.139354E+04
  21 F= -.13935521E+04 E0= -.13935498E+04  d E =-.139355E+04
  22 F= -.13935547E+04 E0= -.13935523E+04  d E =-.139355E+04
  23 F= -.13935579E+04 E0= -.13935553E+04  d E =-.139356E+04
  24 F= -.13935591E+04 E0= -.13935564E+04  d E =-.139356E+04
  25 F= -.13935596E+04 E0= -.13935568E+04  d E =-.139356E+04
   1 F= -.13935613E+04 E0= -.13935587E+04  d E =-.504761E-02

       N       E                     dE             d eps       ncg     rms          rms(c)
...
DAV:   8    -0.139356237756E+04   -0.54721E-03   -0.20055E-02   808   0.231E-01    0.776E-01
DAV:   9    -0.139356102098E+04    0.13566E-02   -0.14533E-02   792   0.156E-01    0.282E-01
DAV:  10    -0.139356139938E+04   -0.37840E-03   -0.27464E-03   520   0.899E-02    0.189E-01
DAV:  11    -0.139356123671E+04    0.16267E-03   -0.11737E-03   504   0.829E-02    0.112E-01
DAV:  12    -0.139356131365E+04   -0.76949E-04   -0.16544E-03   760   0.104E-01    0.129E-01
DAV:  13    -0.139356125997E+04    0.53682E-04   -0.51629E-04   408   0.399E-02
   1 F= -.13935613E+04 E0= -.13935587E+04  d E =-.504761E-02

  free  energy   TOTEN  =     -1393.56125997 eV
  energy  without entropy=    -1393.55621237  energy(sigma->0) =    -1393.55873617
```

At this charge every ion could keep its nominal one. It started from the perfect crystal's positions, slightly shaken. In 27 steps F fell by 1.39 eV, E0 ended at −1393.5587 eV, and the largest force ended at 0.033 eV/Å. Its electrons are even in number, and this run had no unpaired spins. The relaxation and the second sampling of k took 83 min of wall time on 16 CPU cores.

Its atoms are F 1 to 48, Ga 49 to 56, Rh 57 to 63 and Tl 64 to 79. These are the relaxed atoms nearest to the defect, and any others that moved far.

| Atom | From the defect (Å) | Offset x, y, z (Å) | Moved (Å) |
|---|---|---|---|
| F25 | 1.99 | 0.00 1.02 1.71 | 0.15 |
| F29 | 2.34 | −0.30 −1.69 −1.59 | 0.33 |
| Rh60 | 2.39 | −0.87 1.74 −1.39 | 0.15 |
| F3 | 2.46 | −1.81 −1.19 1.17 | 0.25 |
| F36 | 2.50 | 0.92 −1.95 1.27 | 0.17 |
| Tl75 | 2.62 | 1.82 1.50 −1.13 | 0.60 |
| F42 | 3.25 | −0.76 3.15 0.14 | 0.09 |
| Ga54 | 3.26 | −0.72 −2.48 1.99 | 0.03 |
| F14 | 3.32 | −1.08 0.54 −3.09 | 0.12 |
| Ga53 | 3.36 | −0.98 2.56 1.94 | 0.17 |
| Tl64 | 3.39 | 2.55 −1.93 −1.12 | 0.41 |
| Tl76 | 3.44 | 1.89 −0.05 2.87 | 0.19 |
| F45 | 3.52 | 1.41 −0.34 −3.21 | 0.23 |
| F10 | 3.52 | −2.62 1.78 1.52 | 0.04 |
| Tl72 | 3.65 | −2.80 −2.07 −1.10 | 0.31 |
| F44 | 4.58 | 1.53 3.94 −1.74 | 1.07 |
| F16 | 4.92 | −1.54 3.83 −2.67 | 0.37 |
| F48 | 5.37 | 2.10 2.68 −4.16 | 0.65 |
| F47 | 5.48 | −2.15 −4.31 −2.60 | 0.88 |
| Tl66 | 5.50 | −0.46 2.69 −4.77 | 0.31 |
| F20 | 5.81 | −4.15 3.61 −1.87 | 0.69 |
| F23 | 5.89 | 3.12 −4.39 −2.38 | 0.57 |
| F24 | 6.14 | −3.35 2.75 −4.35 | 0.41 |
| F43 | 6.51 | 2.20 2.03 5.78 | 0.54 |

VASP's levels round the last filled one were these, in eV.

```
 k-point     1 :       0.2300    0.2700    0.2920
  band No.  band energies     occupation
    352       3.3802      2.00000
    353       3.6410      2.00000
    354       3.7188      2.00000
    355       3.8669      2.00000
    356       3.9578      2.00000
    357       4.2249      1.91649
    358       4.2738      0.08351
    359       4.4642      0.00000
    360       4.9016      0.00000
    361       5.0779      0.00000
    362       5.1219      0.00000
    363       5.4754      0.00000
```

The mean potential at the atoms differs from the perfect cell's so that +0.106 eV is added to each, and the perfect cell's highest filled level, 3.460 eV, is taken away. The shares are from VASP's projections on the atoms.

| Band | Level (eV) | Filling | Atoms spanned | Largest shares |
|---|---|---|---|---|
| 353 | 0.29 | 1.00 | 1.2 | Rh60 91% |
| 354 | 0.37 | 1.00 | 3.5 | Rh63 40%, Rh60 28%, Rh57 21% |
| 355 | 0.51 | 1.00 | 2.2 | Rh63 51%, Rh57 44% |
| 356 | 0.60 | 1.00 | 3.3 | Rh63 39%, Rh57 31%, Rh60 23% |
| 357 | 0.87 | 0.96 | 2.1 | Rh60 67%, Rh57 13%, Rh63 3% |
| 358 | 0.92 | 0.04 | 6.5 | Rh58 27%, Rh59 18%, Rh61 17% |

VASP's potentials at the atoms were these, in eV.

```
       1 -81.1730       2 -81.2170       3 -80.1614       4 -80.7128       5 -81.5457
       6 -81.6447       7 -80.3197       8 -80.3168       9 -80.5379      10 -80.3731
      11 -80.7564      12 -80.6542      13 -81.4264      14 -81.2670      15 -81.0862
      16 -80.6925      17 -81.1346      18 -81.0506      19 -80.4806      20 -80.0796
      21 -80.6273      22 -80.4623      23 -80.2278      24 -80.4073      25 -80.0064
      26 -81.4123      27 -80.4378      28 -80.8206      29 -80.5121      30 -81.5513
      31 -80.2275      32 -80.2574      33 -80.5155      34 -80.3990      35 -80.5868
      36 -80.1352      37 -81.4574      38 -81.2983      39 -81.1303      40 -80.9110
      41 -81.2467      42 -80.8659      43 -80.5210      44 -80.2391      45 -80.5938
      46 -80.4270      47 -80.2560      48 -80.4992      49 -71.5581      50 -71.3310
      51 -71.7426      52 -71.2631      53 -71.3312      54 -71.1644      55 -71.5665
      56 -71.3492      57 -72.8695      58 -73.8240      59 -73.6259      60 -72.3169
      61 -73.8367      62 -73.6618      63 -72.7219      64 -91.4891      65 -91.6003
      66 -91.4470      67 -91.0315      68 -91.3106      69 -91.4568      70 -91.1921
      71 -91.6045      72 -91.3032      73 -91.6312      74 -91.4827      75 -91.1218
      76 -91.1450      77 -91.4634      78 -91.2992      79 -91.6152
```

The point-charge model gives +1.225 eV for the images. Beyond 5.55 Å the 34 far atoms' potentials differ from the model's by +0.106 V, with a scatter of 0.113 V. So E_corr = 1.225 − (−3)(0.106) = +1.544 eV.

E_defect − E_perfect = −1393.5587 − (−1429.0665) = 35.508 eV.

With the second sampling of k the same atoms gave this.

```
   1 F= -.13936234E+04 E0= -.13936233E+04  d E =-.189719E-03
```

There the difference is −1393.6233 − (−1429.0803) = 35.457 eV. The error bar is √(0.051² + 0.338² + 0.001²), which is rounded to 0.34 eV.

Against the pure elements, with E_F = 0, E_f = 35.508 + (1.544) + (−23.984) + (−3)(2.542) = 5.44 ± 0.34 eV. It becomes 5.44 + (0.12) = 5.57 eV when Tl-rich and 5.44 + (0.13) = 5.57 eV when Tl-poor.

##### Its transition levels

Its lowest states cross where E_F = (2.75 − (0.95))/1 = 1.80 eV, from −1 to −2. This leaves out charge 0, for which no run reached a usable energy, and which could add a level or replace one.

#### The Rh interstitial, from void 6

##### Charge +3

VASP printed this energy after each step of the relaxation, in eV, and then these last iterations.

```
   1 F= -.14597807E+04 E0= -.14597666E+04  d E =-.281693E-01
   1 F= -.14595309E+04 E0= -.14595170E+04  d E =-.145953E+04
   2 F= -.14601658E+04 E0= -.14601518E+04  d E =-.146017E+04
   3 F= -.14602380E+04 E0= -.14602255E+04  d E =-.146024E+04
   4 F= -.14603485E+04 E0= -.14603357E+04  d E =-.146035E+04
   5 F= -.14603342E+04 E0= -.14603203E+04  d E =-.146033E+04
   6 F= -.14572484E+04 E0= -.14572341E+04  d E =-.145725E+04
   7 F= -.14600301E+04 E0= -.14600183E+04  d E =-.146003E+04
   8 F= -.14603555E+04 E0= -.14603419E+04  d E =-.146036E+04
   9 F= -.14602608E+04 E0= -.14602471E+04  d E =-.146026E+04
  10 F= -.14604052E+04 E0= -.14603919E+04  d E =-.146041E+04
  11 F= -.14602326E+04 E0= -.14602197E+04  d E =-.146023E+04
  12 F= -.14604271E+04 E0= -.14604137E+04  d E =-.146043E+04
  13 F= -.14603844E+04 E0= -.14603708E+04  d E =-.146038E+04
  14 F= -.14604233E+04 E0= -.14604107E+04  d E =-.146042E+04
  15 F= -.14604196E+04 E0= -.14604059E+04  d E =-.146042E+04
  16 F= -.14603531E+04 E0= -.14603388E+04  d E =-.146035E+04
  17 F= -.14604435E+04 E0= -.14604289E+04  d E =-.146044E+04
  18 F= -.14602344E+04 E0= -.14602203E+04  d E =-.146023E+04
  19 F= -.14604738E+04 E0= -.14604596E+04  d E =-.146047E+04
  20 F= -.14604161E+04 E0= -.14604023E+04  d E =-.146042E+04
  21 F= -.14599760E+04 E0= -.14599631E+04  d E =-.145998E+04
  22 F= -.14603887E+04 E0= -.14603748E+04  d E =-.146039E+04
  23 F= -.14603883E+04 E0= -.14603753E+04  d E =-.146039E+04
  24 F= -.14603842E+04 E0= -.14603706E+04  d E =-.146038E+04
  25 F= -.14604583E+04 E0= -.14604445E+04  d E =-.146046E+04
  26 F= -.14604161E+04 E0= -.14604021E+04  d E =-.146042E+04
   1 F= -.14604652E+04 E0= -.14604517E+04  d E =-.270191E-01

       N       E                     dE             d eps       ncg     rms          rms(c)
DAV:   1    -0.146047567006E+04   -0.14605E+04   -0.61868E-02   504   0.209E-01    0.332E+00
DAV:   2    -0.146045785668E+04    0.17813E-01   -0.11350E-01   464   0.177E-01    0.126E+00
DAV:   3    -0.146046420105E+04   -0.63444E-02   -0.97042E-03   480   0.123E-01    0.355E-01
DAV:   4    -0.146046516701E+04   -0.96596E-03   -0.79629E-04   392   0.565E-02
   1 F= -.14604652E+04 E0= -.14604517E+04  d E =-.270191E-01

  free  energy   TOTEN  =     -1460.46516701 eV
  energy  without entropy=    -1460.43814791  energy(sigma->0) =    -1460.45165746
```

It started from PET-MAD's structure, slightly shaken. In 28 steps F fell by 0.68 eV, E0 ended at −1460.4517 eV, and the largest force ended at 0.520 eV/Å. Its electrons are even in number, and this run had no unpaired spins. The relaxation and the second sampling of k took 354 min of wall time on 16 CPU cores.

Its atoms are F 1 to 48, Ga 49 to 56, Rh 57 to 65 and Tl 66 to 81. These are the relaxed atoms nearest to the defect, and any others that moved far.

| Atom | From the defect (Å) | Offset x, y, z (Å) | Moved (Å) |
|---|---|---|---|
| Rh65 (the defect's) | 0.00 | 0.00 0.00 0.00 |  |
| F48 | 2.03 | −1.47 −0.94 1.04 | 0.57 |
| F41 | 2.09 | 1.64 0.90 −0.93 | 0.07 |
| F43 | 2.50 | −0.52 1.29 2.08 | 0.66 |
| Tl78 | 2.64 | −0.63 −1.54 −2.05 | 0.22 |
| Tl76 | 2.76 | 1.70 −1.92 1.03 | 0.45 |
| Rh59 | 2.96 | 1.81 2.26 0.61 | 0.08 |
| Tl81 | 3.10 | −1.28 2.82 0.04 | 0.18 |
| F15 | 3.17 | 2.44 0.59 1.93 | 0.03 |
| Ga56 | 3.26 | −1.61 −0.12 2.84 | 0.25 |
| F34 | 3.33 | 0.32 0.50 −3.27 | 0.10 |
| F40 | 3.37 | 0.05 −0.97 3.23 | 0.19 |
| Ga49 | 3.71 | 1.88 1.40 −2.88 | 0.15 |
| F7 | 3.76 | 2.45 −2.50 −1.37 | 0.19 |
| F44 | 4.60 | −2.60 −1.62 3.43 | 0.51 |
| F47 | 4.83 | −1.66 0.75 4.47 | 0.70 |

VASP's levels round the last filled one were these, in eV.

```
 k-point     1 :       0.2300    0.2700    0.2920
  band No.  band energies     occupation
    358       3.1474      2.00000
    359       3.1583      1.99993
    360       3.1679      1.99906
    361       3.1881      1.94061
    362       3.1961      1.81266
    363       3.2062      1.45238
    364       3.2184      0.79536
    365       3.9172      0.00000
    366       4.3017      0.00000
    367       4.4161      0.00000
    368       4.4890      0.00000
    369       4.6145      0.00000
```

The mean potential at the atoms differs from the perfect cell's so that −0.075 eV is added to each, and the perfect cell's highest filled level, 3.460 eV, is taken away. The shares are from VASP's projections on the atoms.

| Band | Level (eV) | Filling | Atoms spanned | Largest shares |
|---|---|---|---|---|
| 363 | −0.33 | 0.73 | 5.1 | Rh64 32%, Rh57 28%, Rh63 7% |
| 364 | −0.32 | 0.40 | 10 | Rh60 15%, Rh65 14%, Rh63 13% |
| 365 | 0.38 | 0.00 | 3.9 | Rh65 48%, Tl78 9%, Rh62 8% |
| 366 | 0.77 | 0.00 | 9 | Rh58 22%, Rh62 14%, Rh59 13% |
| 367 | 0.88 | 0.00 | 9.1 | Rh61 22%, Rh64 17%, Rh57 12% |

The defect, or an ion beside it, has taken one or more electrons from the host, each of which leaves a hole. The orbital that holds the hole, or part of it, spans 5.1 atoms and lies near the valence band's edge, so the hole has gone to the band. From this start the defect doesn't localise that carrier, so this isn't counted as a charge state of its own. The carrier is taken as free, which leaves out any weaker binding.

##### Charge +2

VASP printed this energy after each step of the relaxation, in eV, and then these last iterations.

```
   1 F= -.14566894E+04 E0= -.14566835E+04  d E =-.116958E-01  mag=    -0.3948
   1 F= -.14566877E+04 E0= -.14566806E+04  d E =-.145669E+04  mag=    -0.5089
   2 F= -.14557820E+04 E0= -.14557750E+04  d E =-.145578E+04  mag=    -0.5433
   3 F= -.14570702E+04 E0= -.14570636E+04  d E =-.145707E+04  mag=    -0.5216
   4 F= -.14569669E+04 E0= -.14569611E+04  d E =-.145697E+04  mag=    -0.5996
   5 F= -.14572240E+04 E0= -.14572177E+04  d E =-.145722E+04  mag=    -0.3623
   6 F= -.14571778E+04 E0= -.14571721E+04  d E =-.145718E+04  mag=    -0.3635
   7 F= -.14572656E+04 E0= -.14572596E+04  d E =-.145727E+04  mag=    -0.4070
   8 F= -.14572003E+04 E0= -.14571953E+04  d E =-.145720E+04  mag=    -0.5634
   9 F= -.14573000E+04 E0= -.14572946E+04  d E =-.145730E+04  mag=    -0.5393
  10 F= -.14572259E+04 E0= -.14572205E+04  d E =-.145723E+04  mag=    -0.6063
  11 F= -.14572821E+04 E0= -.14572764E+04  d E =-.145728E+04  mag=    -0.4712
  12 F= -.14572548E+04 E0= -.14572493E+04  d E =-.145725E+04  mag=    -0.4074
  13 F= -.14573187E+04 E0= -.14573131E+04  d E =-.145732E+04  mag=    -0.4308
  14 F= -.14572934E+04 E0= -.14572880E+04  d E =-.145729E+04  mag=    -0.4588
  15 F= -.14572292E+04 E0= -.14572236E+04  d E =-.145723E+04  mag=    -0.5274
  16 F= -.14569915E+04 E0= -.14569873E+04  d E =-.145699E+04  mag=    -0.5904
  17 F= -.14566325E+04 E0= -.14566289E+04  d E =-.145663E+04  mag=    -0.7061
  18 F= -.14550049E+04 E0= -.14550049E+04  d E =-.145500E+04  mag=    -1.0000
  19 F= -.14567888E+04 E0= -.14567875E+04  d E =-.145679E+04  mag=    -0.9921
  20 F= -.14566910E+04 E0= -.14566910E+04  d E =-.145669E+04  mag=    -0.9997
   1 F= -.14568035E+04 E0= -.14568009E+04  d E =-.521792E-02  mag=    -0.8058
   1 F= -.14573246E+04 E0= -.14573185E+04  d E =-.122224E-01  mag=    -0.0343

       N       E                     dE             d eps       ncg     rms          rms(c)
DAV:   1    -0.145732747639E+04   -0.14573E+04   -0.99519E-03   888   0.117E-01    0.207E+00
DAV:   2    -0.145732050694E+04    0.69694E-02   -0.75774E-03   880   0.976E-02    0.421E-01
DAV:   3    -0.145732523056E+04   -0.47236E-02   -0.15397E-03   832   0.813E-02    0.704E-01
DAV:   4    -0.145732463871E+04    0.59185E-03   -0.62278E-04   816   0.473E-02
   1 F= -.14573246E+04 E0= -.14573185E+04  d E =-.122224E-01  mag=    -0.0343

  free  energy   TOTEN  =     -1457.32463871 eV
  energy  without entropy=    -1457.31241627  energy(sigma->0) =    -1457.31852749
```

It started from PET-MAD's structure, with the bonds round one or two ions bent to hold the extra charge, slightly shaken. In 23 steps F fell by 0.64 eV, E0 ended at −1457.3185 eV, and the largest force ended at 0.248 eV/Å. The cell's moment is −0.10 μB. The relaxation and the second sampling of k took 240 min of wall time on 16 CPU cores.

Its atoms are F 1 to 48, Ga 49 to 56, Rh 57 to 65 and Tl 66 to 81. These are the relaxed atoms nearest to the defect, and any others that moved far or hold much spin, with the moments that VASP found in their spheres.

| Atom | From the defect (Å) | Offset x, y, z (Å) | Moved (Å) | Moment (μB) |
|---|---|---|---|---|
| Rh65 (the defect's) | 0.00 | 0.00 0.00 0.00 |  | 0.21 |
| F48 | 2.05 | −1.51 −0.89 1.06 | 0.75 | 0.00 |
| F41 | 2.06 | 1.67 0.75 −0.95 | 0.18 | −0.01 |
| Tl78 | 2.68 | −0.67 −1.70 −1.97 | 0.18 | 0.03 |
| Rh59 | 2.74 | 1.67 2.08 0.63 | 0.06 | −0.25 |
| Tl76 | 2.80 | 1.56 −2.05 1.12 | 0.43 | 0.00 |
| F43 | 2.84 | −0.76 1.32 2.40 | 1.01 | 0.01 |
| Tl81 | 2.95 | −1.36 2.61 0.11 | 0.24 | 0.00 |
| F15 | 3.09 | 2.35 0.42 1.96 | 0.04 | 0.00 |
| F34 | 3.25 | 0.27 0.35 −3.22 | 0.12 | 0.00 |
| Ga56 | 3.37 | −1.70 −0.24 2.90 | 0.27 | 0.00 |
| F40 | 3.43 | −0.02 −1.07 3.26 | 0.16 | 0.00 |
| Ga49 | 3.64 | 1.84 1.27 −2.87 | 0.20 | 0.00 |
| F33 | 3.78 | −2.24 2.06 −2.25 | 0.03 | 0.00 |
| Rh62 | 4.07 | 0.79 3.92 −0.74 | 0.11 | −0.23 |
| Rh63 | 4.41 | −3.82 2.08 0.72 | 0.07 | 0.19 |
| F44 | 4.64 | −2.66 −1.81 3.34 | 0.63 | 0.00 |
| F47 | 5.00 | −1.85 0.42 4.63 | 0.94 | 0.00 |
| Rh64 | 5.33 | 0.76 −2.64 4.56 | 0.08 | 0.22 |
| Rh61 | 5.68 | −2.78 −1.49 −4.72 | 0.06 | −0.32 |
| Rh57 | 5.71 | 2.80 −1.51 −4.74 | 0.05 | 0.21 |
| Rh58 | 6.22 | −4.79 3.91 −0.69 | 0.08 | 0.19 |
| Rh60 | 7.15 | −3.71 0.33 −6.10 | 0.02 | −0.39 |

VASP's levels round the last filled one were these, in eV.

```
 spin component 1
 k-point     1 :       0.2300    0.2700    0.2920
  band No.  band energies     occupation
    358       3.1622      1.00000
    359       3.2124      1.00000
    360       3.2436      1.00000
    361       3.2814      1.00000
    362       3.3349      1.00000
    363       3.3867      1.00000
    364       3.5331      0.44970
    365       3.9696      0.00000
    366       4.4150      0.00000
    367       4.4948      0.00000
    368       4.5939      0.00000
    369       4.6840      0.00000
 spin component 2
 k-point     1 :       0.2300    0.2700    0.2920
  band No.  band energies     occupation
    359       3.2112      1.00000
    360       3.2650      1.00000
    361       3.3356      1.00000
    362       3.4181      1.00000
    363       3.5058      0.96410
    364       3.5282      0.58620
    365       4.0636      0.00000
    366       4.3973      0.00000
    367       4.5357      0.00000
    368       4.5867      0.00000
    369       4.6757      0.00000
    370       4.9642      0.00000
```

The mean potential at the atoms differs from the perfect cell's so that −0.107 eV is added to each, and the perfect cell's highest filled level, 3.460 eV, is taken away. The shares are from VASP's projections on the atoms.

| Spin | Band | Level (eV) | Filling | Atoms spanned | Largest shares |
|---|---|---|---|---|---|
| up | 363 | −0.18 | 1.00 | 4.8 | Rh59 31%, Rh62 28%, Rh65 17% |
| up | 364 | −0.03 | 0.45 | 2.3 | Rh60 52%, Rh61 40% |
| up | 365 | 0.40 | 0.00 | 5.2 | Rh65 31%, Rh59 22%, Rh62 20% |
| up | 366 | 0.85 | 0.00 | 12.2 | Rh61 14%, Rh57 13%, Rh60 11% |
| up | 367 | 0.93 | 0.00 | 13.5 | Rh62 12%, Rh65 11%, Rh61 11% |
| down | 364 | −0.04 | 0.59 | 4.6 | Rh64 29%, Rh57 26%, Rh63 20% |
| down | 365 | 0.50 | 0.00 | 5.4 | Rh65 38%, Rh58 12%, Rh62 12% |
| down | 366 | 0.83 | 0.00 | 7.8 | Rh61 22%, Rh64 19%, Rh57 17% |

The defect, or an ion beside it, has taken one or more electrons from the host, each of which leaves a hole. The orbital that holds the hole, or part of it, spans 4.6 atoms and lies near the valence band's edge, so the hole has gone to the band. From this start the defect doesn't localise that carrier, so this isn't counted as a charge state of its own. The carrier is taken as free, which leaves out any weaker binding.

##### Charge +1

VASP printed this energy after each step of the relaxation, in eV, and then these last iterations.

```
   1 F= -.14528461E+04 E0= -.14528436E+04  d E =-.501391E-02  mag=     2.0000
   1 F= -.14533857E+04 E0= -.14533857E+04  d E =-.145339E+04  mag=     2.0000
   2 F= -.14533972E+04 E0= -.14533972E+04  d E =-.145340E+04  mag=     2.0000
   3 F= -.14535666E+04 E0= -.14535666E+04  d E =-.145357E+04  mag=     2.0000
   4 F= -.14535670E+04 E0= -.14535670E+04  d E =-.145357E+04  mag=     2.0000
   5 F= -.14536689E+04 E0= -.14536689E+04  d E =-.145367E+04  mag=     2.0000
   6 F= -.14536896E+04 E0= -.14536896E+04  d E =-.145369E+04  mag=     2.0000
   7 F= -.14537121E+04 E0= -.14537121E+04  d E =-.145371E+04  mag=     2.0000
   8 F= -.14537053E+04 E0= -.14537053E+04  d E =-.145371E+04  mag=     2.0000
   9 F= -.14537476E+04 E0= -.14537476E+04  d E =-.145375E+04  mag=     2.0000
  10 F= -.14537424E+04 E0= -.14537424E+04  d E =-.145374E+04  mag=     2.0000
  11 F= -.14537651E+04 E0= -.14537651E+04  d E =-.145377E+04  mag=     2.0000
  12 F= -.14537693E+04 E0= -.14537693E+04  d E =-.145377E+04  mag=     2.0000
  13 F= -.14537887E+04 E0= -.14537887E+04  d E =-.145379E+04  mag=     2.0000
  14 F= -.14538016E+04 E0= -.14538016E+04  d E =-.145380E+04  mag=     2.0000
  15 F= -.14538159E+04 E0= -.14538159E+04  d E =-.145382E+04  mag=     2.0000
  16 F= -.14538261E+04 E0= -.14538261E+04  d E =-.145383E+04  mag=     2.0000
  17 F= -.14538384E+04 E0= -.14538384E+04  d E =-.145384E+04  mag=     2.0000
  18 F= -.14538441E+04 E0= -.14538441E+04  d E =-.145384E+04  mag=     2.0000
  19 F= -.14538642E+04 E0= -.14538642E+04  d E =-.145386E+04  mag=     2.0000
  20 F= -.14538619E+04 E0= -.14538619E+04  d E =-.145386E+04  mag=     2.0000
  21 F= -.14538831E+04 E0= -.14538831E+04  d E =-.145388E+04  mag=     2.0000
  22 F= -.14538758E+04 E0= -.14538758E+04  d E =-.145388E+04  mag=     2.0000
  23 F= -.14538959E+04 E0= -.14538959E+04  d E =-.145390E+04  mag=     2.0000
  24 F= -.14538989E+04 E0= -.14538989E+04  d E =-.145390E+04  mag=     2.0000
  25 F= -.14539086E+04 E0= -.14539086E+04  d E =-.145391E+04  mag=     2.0000
  26 F= -.14538381E+04 E0= -.14538381E+04  d E =-.145384E+04  mag=     2.0000
  27 F= -.14539159E+04 E0= -.14539159E+04  d E =-.145392E+04  mag=     2.0000
  28 F= -.14539067E+04 E0= -.14539067E+04  d E =-.145391E+04  mag=     2.0000
  29 F= -.14539265E+04 E0= -.14539265E+04  d E =-.145393E+04  mag=     2.0000
  30 F= -.14539288E+04 E0= -.14539288E+04  d E =-.145393E+04  mag=     2.0000
  31 F= -.14539309E+04 E0= -.14539309E+04  d E =-.145393E+04  mag=     2.0000
  32 F= -.14539306E+04 E0= -.14539306E+04  d E =-.145393E+04  mag=     2.0000
  33 F= -.14539299E+04 E0= -.14539299E+04  d E =-.145393E+04  mag=     2.0000
  34 F= -.14539326E+04 E0= -.14539326E+04  d E =-.145393E+04  mag=     2.0000
  35 F= -.14539312E+04 E0= -.14539312E+04  d E =-.145393E+04  mag=     2.0000
  36 F= -.14538665E+04 E0= -.14538665E+04  d E =-.145387E+04  mag=     2.0000
  37 F= -.14539304E+04 E0= -.14539304E+04  d E =-.145393E+04  mag=     2.0000
   1 F= -.14539311E+04 E0= -.14539311E+04  d E =-.117164E-26  mag=     2.0000

       N       E                     dE             d eps       ncg     rms          rms(c)
DAV:   1    -0.145393109766E+04   -0.14539E+04   -0.36509E-05   784   0.137E-02    0.105E-02
DAV:   2    -0.145393109678E+04    0.88672E-06   -0.88363E-06   776   0.653E-03    0.106E-02
DAV:   3    -0.145393109662E+04    0.15406E-06   -0.31416E-06   760   0.424E-03
   1 F= -.14539311E+04 E0= -.14539311E+04  d E =-.117164E-26  mag=     2.0000

  free  energy   TOTEN  =     -1453.93109662 eV
  energy  without entropy=    -1453.93109662  energy(sigma->0) =    -1453.93109662
```

It has 2 electrons more than the nominal charges would give. It started from PET-MAD's structure, with the bonds round one or two ions bent to hold the extra charge, slightly shaken. In 39 steps F fell by 1.09 eV, E0 ended at −1453.9311 eV, and the largest force ended at 0.075 eV/Å. The cell's moment is 2.00 μB. The relaxation and the second sampling of k took 139 min of wall time on 16 CPU cores.

Its atoms are F 1 to 48, Ga 49 to 56, Rh 57 to 65 and Tl 66 to 81. These are the relaxed atoms nearest to the defect, and any others that moved far or hold much spin, with the moments that VASP found in their spheres.

| Atom | From the defect (Å) | Offset x, y, z (Å) | Moved (Å) | Moment (μB) |
|---|---|---|---|---|
| Rh65 (the defect's) | 0.00 | 0.00 0.00 0.00 |  | 1.62 |
| F48 | 2.22 | −1.40 −1.17 1.26 | 0.28 | 0.03 |
| F41 | 2.26 | 1.83 0.94 −0.94 | 0.08 | 0.02 |
| F43 | 2.28 | −0.35 1.20 1.90 | 0.46 | 0.04 |
| Tl78 | 2.69 | −0.35 −1.63 −2.11 | 0.33 | 0.05 |
| Tl76 | 2.77 | 1.79 −1.80 1.10 | 0.34 | 0.06 |
| Rh59 | 3.09 | 2.00 2.28 0.63 | 0.06 | 0.01 |
| Ga56 | 3.20 | −1.42 −0.09 2.87 | 0.28 | 0.00 |
| Tl81 | 3.22 | −1.17 3.00 0.06 | 0.05 | 0.00 |
| F15 | 3.30 | 2.62 0.60 1.91 | 0.06 | 0.00 |
| F34 | 3.31 | 0.49 0.54 −3.23 | 0.06 | 0.00 |
| F40 | 3.44 | 0.24 −0.85 3.32 | 0.14 | 0.00 |
| F33 | 3.71 | −1.92 2.22 −2.27 | 0.05 | 0.00 |
| F39 | 3.74 | −2.99 0.67 2.14 | 0.20 | 0.00 |
| F47 | 4.68 | −1.38 1.06 4.34 | 0.42 | 0.00 |

VASP's levels round the last filled one were these, in eV.

```
 spin component 1
 k-point     1 :       0.2300    0.2700    0.2920
  band No.  band energies     occupation
    360       3.5337      1.00000
    361       3.5591      1.00000
    362       3.5763      1.00000
    363       3.6097      1.00000
    364       3.6333      1.00000
    365       3.6670      1.00000
    366       4.6054      0.00000
    367       4.7555      0.00000
    368       4.8147      0.00000
    369       4.9618      0.00000
    370       5.3450      0.00000
    371       5.3785      0.00000
 spin component 2
 k-point     1 :       0.2300    0.2700    0.2920
  band No.  band energies     occupation
    358       3.5484      1.00000
    359       3.5713      1.00000
    360       3.5844      1.00000
    361       3.6152      1.00000
    362       3.6379      1.00000
    363       3.6718      1.00000
    364       4.0904      0.00000
    365       4.6309      0.00000
    366       4.7500      0.00000
    367       4.8259      0.00000
    368       4.9681      0.00000
    369       5.1525      0.00000
```

The mean potential at the atoms differs from the perfect cell's so that −0.158 eV is added to each, and the perfect cell's highest filled level, 3.460 eV, is taken away. The shares are from VASP's projections on the atoms.

| Spin | Band | Level (eV) | Filling | Atoms spanned | Largest shares |
|---|---|---|---|---|---|
| up | 365 | 0.05 | 1.00 | 2.4 | Rh64 47%, Rh57 43% |
| up | 366 | 0.99 | 0.00 | 6.3 | Rh62 27%, Rh58 20%, Rh63 17% |
| down | 363 | 0.05 | 1.00 | 2.4 | Rh64 48%, Rh57 43% |
| down | 364 | 0.47 | 0.00 | 2 | Rh65 70%, Tl76 10%, Rh63 4% |

VASP's potentials at the atoms were these, in eV.

```
       1 -80.8993       2 -80.8870       3 -80.3567       4 -80.4405       5 -81.1609
       6 -81.2303       7 -79.8697       8 -79.8346       9 -80.0858      10 -79.9879
      11 -80.2802      12 -80.2311      13 -80.9740      14 -80.9219      15 -80.5387
      16 -80.5273      17 -80.7173      18 -80.8685      19 -79.8530      20 -79.8882
      21 -80.1149      22 -80.1652      23 -80.0813      24 -80.2206      25 -80.8462
      26 -80.9241      27 -80.5144      28 -80.4668      29 -81.2195      30 -81.2746
      31 -79.8061      32 -79.7861      33 -80.0599      34 -80.1224      35 -80.2237
      36 -80.5166      37 -80.9719      38 -81.0405      39 -80.6412      40 -80.6222
      41 -81.4126      42 -80.6566      43 -80.4540      44 -80.2536      45 -80.1478
      46 -80.1393      47 -80.1624      48 -80.7059      49 -71.1528      50 -70.8728
      51 -71.2415      52 -70.8653      53 -71.0168      54 -70.8465      55 -71.2523
      56 -71.0613      57 -73.3611      58 -73.5587      59 -73.2923      60 -73.2970
      61 -73.4484      62 -73.5932      63 -73.3294      64 -73.2509      65 -73.3615
      66 -90.9975      67 -91.0129      68 -90.8146      69 -90.9885      70 -90.7328
      71 -90.7427      72 -90.7594      73 -91.0709      74 -90.9686      75 -91.0639
      76 -91.2148      77 -91.0517      78 -91.0790      79 -90.6644      80 -90.7298
      81 -91.2182
```

The point-charge model gives +0.136 eV for the images. Beyond 5.55 Å the 35 far atoms' potentials differ from the model's by −0.179 V, with a scatter of 0.069 V. So E_corr = 0.136 − (+1)(−0.179) = +0.315 eV.

E_defect − E_perfect = −1453.9311 − (−1429.0665) = −24.865 eV.

With the second sampling of k the same atoms gave this.

```
   1 F= -.14539650E+04 E0= -.14539650E+04  d E =-.546050E-13  mag=     2.0000
```

There the difference is −1453.9651 − (−1429.0803) = −24.885 eV. The error bar is √(0.020² + 0.069² + 0.007²), which is rounded to 0.07 eV.

Against the pure elements, with E_F = 0, E_f = −24.865 + (0.315) − (−23.984) + (+1)(2.542) = 1.98 ± 0.07 eV. It becomes 1.98 − (0.12) = 1.85 eV when Tl-rich and 1.98 − (0.13) = 1.85 eV when Tl-poor.

##### Its transition levels

Only charge +1 counts as a state of its own, so no level is found.

#### The Rh-on-Tl antisite, on site Tl3

##### Charge +2

VASP printed this energy after each step of the relaxation, in eV, and then these last iterations.

```
   1 F= -.14017319E+04 E0= -.14017157E+04  d E =-.322836E-01
   1 F= -.14024983E+04 E0= -.14024840E+04  d E =-.140250E+04
   2 F= -.14023575E+04 E0= -.14023433E+04  d E =-.140236E+04
   3 F= -.14026072E+04 E0= -.14025927E+04  d E =-.140261E+04
   4 F= -.14026795E+04 E0= -.14026646E+04  d E =-.140268E+04
   5 F= -.14014281E+04 E0= -.14014137E+04  d E =-.140143E+04
   6 F= -.14025404E+04 E0= -.14025256E+04  d E =-.140254E+04
   7 F= -.14027225E+04 E0= -.14027079E+04  d E =-.140272E+04
   8 F= -.14027676E+04 E0= -.14027540E+04  d E =-.140277E+04
   9 F= -.14013258E+04 E0= -.14013138E+04  d E =-.140133E+04
  10 F= -.13987996E+04 E0= -.13987939E+04  d E =-.139880E+04
  11 F= -.14022509E+04 E0= -.14022398E+04  d E =-.140225E+04
  12 F= -.14025137E+04 E0= -.14025023E+04  d E =-.140251E+04
  13 F= -.14024450E+04 E0= -.14024338E+04  d E =-.140244E+04
  14 F= -.14025637E+04 E0= -.14025524E+04  d E =-.140256E+04
  15 F= -.14024334E+04 E0= -.14024211E+04  d E =-.140243E+04
   1 F= -.14026322E+04 E0= -.14026210E+04  d E =-.223761E-01
   1 F= -.14027843E+04 E0= -.14027702E+04  d E =-.282742E-01

       N       E                     dE             d eps       ncg     rms          rms(c)
DAV:   1    -0.140279103217E+04   -0.14028E+04   -0.78562E-02   720   0.286E-01    0.321E+00
DAV:   2    -0.140277820004E+04    0.12832E-01   -0.10144E-01   528   0.186E-01    0.125E+00
DAV:   3    -0.140278377921E+04   -0.55792E-02   -0.58566E-03   480   0.129E-01    0.717E-01
DAV:   4    -0.140278433482E+04   -0.55561E-03   -0.11143E-03   384   0.582E-02
   1 F= -.14027843E+04 E0= -.14027702E+04  d E =-.282742E-01

  free  energy   TOTEN  =     -1402.78433482 eV
  energy  without entropy=    -1402.75606062  energy(sigma->0) =    -1402.77019772
```

It started from the perfect crystal's positions, slightly shaken. In 18 steps F fell by 1.05 eV, E0 ended at −1402.7702 eV, and the largest force ended at 0.666 eV/Å. The relaxation hadn't ended, with about 0.18 eV still to gain, so the energy is an upper bound. Its electrons are even in number, and this run had no unpaired spins. The relaxation and the second sampling of k took 200 min of wall time on 16 CPU cores.

Its atoms are F 1 to 48, Ga 49 to 56, Rh 57 to 65 and Tl 66 to 80. These are the relaxed atoms nearest to the defect, and any others that moved far.

| Atom | From the defect (Å) | Offset x, y, z (Å) | Moved (Å) |
|---|---|---|---|
| Rh65 (the defect's) | 0.00 | 0.00 0.00 0.00 | 0.37 |
| F34 | 2.12 | 0.82 0.43 1.91 | 0.20 |
| Rh61 | 2.35 | −1.91 −1.26 0.51 | 0.16 |
| Rh64 | 2.37 | 2.18 0.44 −0.80 | 0.36 |
| F44 | 2.47 | −0.78 1.64 −1.68 | 0.11 |
| F45 | 2.91 | −0.65 −1.37 −2.48 | 0.17 |
| F25 | 2.97 | −1.99 −0.16 2.20 | 0.07 |
| Rh60 | 3.18 | −3.01 0.53 −0.87 | 0.03 |
| F18 | 3.19 | 2.52 1.84 0.66 | 0.17 |
| F27 | 3.40 | 1.82 −2.39 1.59 | 0.03 |
| F38 | 3.41 | 2.25 −0.73 −2.46 | 0.19 |
| F42 | 3.48 | −2.86 1.87 0.68 | 0.04 |
| F40 | 3.53 | 1.84 2.14 −2.13 | 0.05 |
| Tl66 | 3.57 | 0.56 −3.45 −0.69 | 0.16 |

VASP's levels round the last filled one were these, in eV.

```
 k-point     1 :       0.2300    0.2700    0.2920
  band No.  band energies     occupation
    352       2.7250      2.00000
    353       2.7793      2.00000
    354       2.8888      2.00000
    355       2.9527      1.88797
    356       2.9575      1.78815
    357       2.9655      1.50698
    358       2.9784      0.81690
    359       3.1612      0.00000
    360       3.7412      0.00000
    361       4.0712      0.00000
    362       4.2449      0.00000
    363       4.4053      0.00000
```

The mean potential at the atoms differs from the perfect cell's so that +0.137 eV is added to each, and the perfect cell's highest filled level, 3.460 eV, is taken away. The shares are from VASP's projections on the atoms.

| Band | Level (eV) | Filling | Atoms spanned | Largest shares |
|---|---|---|---|---|
| 357 | −0.36 | 0.75 | 4.5 | Rh63 30%, Rh58 26%, Rh59 20% |
| 358 | −0.35 | 0.41 | 4.6 | Rh65 31%, Rh61 27%, Rh64 19% |
| 360 | 0.42 | 0.00 | 3.2 | Rh65 50%, Rh61 19%, Rh64 16% |
| 361 | 0.75 | 0.00 | 5 | Rh57 33%, Rh60 26%, Rh64 12% |
| 362 | 0.92 | 0.00 | 6.6 | Rh58 25%, Rh62 20%, Rh59 16% |

The defect, or an ion beside it, has taken one or more electrons from the host, each of which leaves a hole. The orbital that holds the hole, or part of it, spans 4.5 atoms and lies near the valence band's edge, so the hole has gone to the band. From this start the defect doesn't localise that carrier, so this isn't counted as a charge state of its own. The carrier is taken as free, which leaves out any weaker binding.

##### Charge +1

VASP printed this energy after each step of the relaxation, in eV, and then these last iterations.

```
   1 F= -.13991524E+04 E0= -.13991449E+04  d E =-.149180E-01  mag=     2.5095
   1 F= -.13989621E+04 E0= -.13989546E+04  d E =-.139896E+04  mag=     2.2175
   2 F= -.13980618E+04 E0= -.13980574E+04  d E =-.139806E+04  mag=     2.9192
   3 F= -.13998699E+04 E0= -.13998653E+04  d E =-.139987E+04  mag=     2.9121
   4 F= -.13996916E+04 E0= -.13996903E+04  d E =-.139969E+04  mag=     2.9181
   5 F= -.14001610E+04 E0= -.14001575E+04  d E =-.140016E+04  mag=     2.7920
   6 F= -.14002864E+04 E0= -.14002849E+04  d E =-.140029E+04  mag=     2.8902
   7 F= -.14003422E+04 E0= -.14003422E+04  d E =-.140034E+04  mag=     2.9989
   8 F= -.14003505E+04 E0= -.14003505E+04  d E =-.140035E+04  mag=     3.0000
   9 F= -.14003926E+04 E0= -.14003925E+04  d E =-.140039E+04  mag=     2.9982
  10 F= -.14003918E+04 E0= -.14003914E+04  d E =-.140039E+04  mag=     2.9878
  11 F= -.14004287E+04 E0= -.14004287E+04  d E =-.140043E+04  mag=     2.9998
  12 F= -.14004274E+04 E0= -.14004274E+04  d E =-.140043E+04  mag=     3.0000
  13 F= -.14004533E+04 E0= -.14004533E+04  d E =-.140045E+04  mag=     3.0000
  14 F= -.14004490E+04 E0= -.14004490E+04  d E =-.140045E+04  mag=     2.9996
  15 F= -.14004620E+04 E0= -.14004620E+04  d E =-.140046E+04  mag=     3.0000
  16 F= -.14004587E+04 E0= -.14004587E+04  d E =-.140046E+04  mag=     2.9999
  17 F= -.14004716E+04 E0= -.14004716E+04  d E =-.140047E+04  mag=     2.9999
  18 F= -.14004435E+04 E0= -.14004435E+04  d E =-.140044E+04  mag=     3.0000
  19 F= -.14004789E+04 E0= -.14004789E+04  d E =-.140048E+04  mag=     3.0000
  20 F= -.14004764E+04 E0= -.14004764E+04  d E =-.140048E+04  mag=     3.0000
  21 F= -.14004837E+04 E0= -.14004837E+04  d E =-.140048E+04  mag=     3.0000
  22 F= -.14004772E+04 E0= -.14004771E+04  d E =-.140048E+04  mag=     2.9997
  23 F= -.14004864E+04 E0= -.14004863E+04  d E =-.140049E+04  mag=     3.0000
  24 F= -.14004710E+04 E0= -.14004710E+04  d E =-.140047E+04  mag=     3.0000
  25 F= -.14004902E+04 E0= -.14004902E+04  d E =-.140049E+04  mag=     3.0000
  26 F= -.14004810E+04 E0= -.14004810E+04  d E =-.140048E+04  mag=     2.9998
  27 F= -.14004935E+04 E0= -.14004935E+04  d E =-.140049E+04  mag=     2.9999
  28 F= -.14004929E+04 E0= -.14004929E+04  d E =-.140049E+04  mag=     2.9999
  29 F= -.14004897E+04 E0= -.14004896E+04  d E =-.140049E+04  mag=     2.9999
  30 F= -.14000360E+04 E0= -.14000355E+04  d E =-.140004E+04  mag=     2.9842
  31 F= -.14004788E+04 E0= -.14004787E+04  d E =-.140048E+04  mag=     2.9988
  32 F= -.14004364E+04 E0= -.14004362E+04  d E =-.140044E+04  mag=     2.9971
   1 F= -.14004812E+04 E0= -.14004811E+04  d E =-.186605E-03  mag=     2.9984

       N       E                     dE             d eps       ncg     rms          rms(c)
DAV:   1    -0.140048115664E+04   -0.14005E+04   -0.47086E-04   768   0.430E-02    0.830E-02
DAV:   2    -0.140048115411E+04    0.25249E-05   -0.85821E-05   768   0.241E-02    0.740E-02
DAV:   3    -0.140048115089E+04    0.32215E-05   -0.31264E-05   768   0.153E-02
   1 F= -.14004812E+04 E0= -.14004811E+04  d E =-.186605E-03  mag=     2.9984

  free  energy   TOTEN  =     -1400.48115089 eV
  energy  without entropy=    -1400.48096429  energy(sigma->0) =    -1400.48105759
```

It has 1 electron more than the nominal charges would give. It started from the perfect crystal's positions, with the bonds round one or two ions bent to hold the extra charge, slightly shaken. In 34 steps F fell by 1.33 eV, E0 ended at −1400.4811 eV, and the largest force ended at 0.127 eV/Å. The cell's moment is 3.00 μB. The relaxation and the second sampling of k took 128 min of wall time on 16 CPU cores.

Its atoms are F 1 to 48, Ga 49 to 56, Rh 57 to 65 and Tl 66 to 80. These are the relaxed atoms nearest to the defect, and any others that moved far or hold much spin, with the moments that VASP found in their spheres.

| Atom | From the defect (Å) | Offset x, y, z (Å) | Moved (Å) | Moment (μB) |
|---|---|---|---|---|
| Rh65 (the defect's) | 0.00 | 0.00 0.00 0.00 | 0.27 | 1.68 |
| F44 | 2.23 | −0.71 1.76 −1.18 | 0.16 | 0.05 |
| F45 | 2.34 | −0.53 −1.15 −1.97 | 0.28 | 0.03 |
| F34 | 2.43 | 0.83 0.64 2.19 | 0.34 | 0.01 |
| Rh61 | 2.43 | −1.93 −1.13 0.96 | 0.05 | 0.21 |
| Rh64 | 2.44 | 2.35 0.53 −0.37 | 0.32 | 1.06 |
| Rh60 | 3.06 | −2.95 0.69 −0.44 | 0.02 | −0.11 |
| F38 | 3.17 | 2.34 −0.65 −2.04 | 0.22 | 0.01 |
| F25 | 3.27 | −1.93 0.01 2.64 | 0.04 | 0.00 |
| F29 | 3.37 | −2.16 −2.53 −0.51 | 0.04 | 0.00 |
| F40 | 3.37 | 1.90 2.23 −1.67 | 0.13 | 0.01 |
| Tl66 | 3.45 | 0.66 −3.38 −0.25 | 0.10 | 0.00 |
| F18 | 3.49 | 2.68 1.97 1.05 | 0.12 | 0.01 |
| F27 | 3.54 | 1.88 −2.24 1.99 | 0.03 | 0.00 |

VASP's levels round the last filled one were these, in eV.

```
 spin component 1
 k-point     1 :       0.2300    0.2700    0.2920
  band No.  band energies     occupation
    354       2.8086      1.00000
    355       2.9283      1.00000
    356       3.3048      1.00000
    357       3.3895      1.00000
    358       3.4004      1.00000
    359       3.4254      0.99900
    360       3.6961      0.00000
    361       4.1323      0.00000
    362       4.4623      0.00000
    363       4.5538      0.00000
    364       4.6322      0.00000
    365       4.8125      0.00000
 spin component 2
 k-point     1 :       0.2300    0.2700    0.2920
  band No.  band energies     occupation
    351       2.9355      1.00000
    352       2.9632      1.00000
    353       3.3051      1.00000
    354       3.3897      1.00000
    355       3.4015      1.00000
    356       3.4255      0.99898
    357       3.5098      0.00202
    358       3.7747      0.00000
    359       3.9526      0.00000
    360       4.2354      0.00000
    361       4.3140      0.00000
    362       4.4732      0.00000
```

The mean potential at the atoms differs from the perfect cell's so that +0.085 eV is added to each, and the perfect cell's highest filled level, 3.460 eV, is taken away. The shares are from VASP's projections on the atoms.

| Spin | Band | Level (eV) | Filling | Atoms spanned | Largest shares |
|---|---|---|---|---|---|
| up | 359 | 0.05 | 1.00 | 2.9 | Rh59 46%, Rh62 36%, Rh63 7% |
| up | 360 | 0.32 | 0.00 | 3.8 | Rh61 37%, Rh65 34%, Rh60 9% |
| up | 361 | 0.76 | 0.00 | 4.6 | Rh57 35%, Rh60 26%, Rh64 11% |
| down | 356 | 0.05 | 1.00 | 2.9 | Rh59 45%, Rh62 36%, Rh63 7% |
| down | 357 | 0.13 | 0.00 | 3.2 | Rh65 39%, Rh64 34%, Rh61 20% |
| down | 358 | 0.40 | 0.00 | 3.8 | Rh64 36%, Rh65 34%, Rh57 11% |
| down | 359 | 0.58 | 0.00 | 2.3 | Rh65 62%, Rh61 18%, Rh64 10% |
| down | 360 | 0.86 | 0.00 | 5.5 | Rh57 33%, Rh60 19%, Rh65 12% |

VASP's potentials at the atoms were these, in eV.

```
       1 -81.2948       2 -81.1637       3 -80.6176       4 -80.5748       5 -81.5457
       6 -81.4281       7 -80.0409       8 -79.9991       9 -80.1728      10 -80.3276
      11 -80.4401      12 -80.6225      13 -81.1956      14 -81.3117      15 -80.7338
      16 -80.8356      17 -80.9927      18 -81.1632      19 -80.0779      20 -79.9318
      21 -80.3972      22 -80.2923      23 -80.1150      24 -80.1693      25 -81.3195
      26 -81.2414      27 -80.7230      28 -80.6012      29 -81.6913      30 -81.5015
      31 -80.0776      32 -79.9469      33 -80.2884      34 -80.6009      35 -80.3867
      36 -80.4552      37 -81.2119      38 -81.3576      39 -80.7908      40 -80.9307
      41 -81.0115      42 -81.0208      43 -79.9990      44 -80.5545      45 -80.8853
      46 -80.3781      47 -80.1533      48 -80.1596      49 -71.5146      50 -71.0856
      51 -71.4978      52 -71.0053      53 -71.3376      54 -71.0278      55 -71.7225
      56 -71.1239      57 -74.3280      58 -73.6757      59 -73.4580      60 -73.9936
      61 -74.5215      62 -73.6536      63 -73.4626      64 -74.6311      65 -74.9623
      66 -91.1796      67 -91.1853      68 -90.9940      69 -91.5213      70 -91.0582
      71 -91.0052      72 -91.0033      73 -91.2524      74 -91.2308      75 -91.2812
      76 -91.0007      77 -91.0745      78 -90.9410      79 -90.9157      80 -91.2627
```

The point-charge model gives +0.136 eV for the images. Beyond 5.55 Å the 31 far atoms' potentials differ from the model's by +0.046 V, with a scatter of 0.057 V. So E_corr = 0.136 − (+1)(0.046) = +0.090 eV.

E_defect − E_perfect = −1400.4811 − (−1429.0665) = 28.585 eV.

With the second sampling of k the same atoms gave this.

```
   1 F= -.14004698E+04 E0= -.14004697E+04  d E =-.187584E-03  mag=     3.0000
```

There the difference is −1400.4697 − (−1429.0803) = 28.611 eV. The error bar is √(0.025² + 0.057² + 0.018²), which is rounded to 0.07 eV.

Against the pure elements, with E_F = 0, E_f = 28.585 + (0.090) + (−52.815) − (−23.984) + (+1)(2.542) = 2.39 ± 0.07 eV. It becomes 2.39 + (−1.28) − (0.12) = 0.98 eV when Tl-rich and 2.39 + (−1.38) − (0.13) = 0.89 eV when Tl-poor.

##### Charge 0

VASP printed this energy after each step of the relaxation, in eV, and then these last iterations.

```
   1 F= -.13962719E+04 E0= -.13962719E+04  d E =-.786164E-18  mag=     2.0000
   1 F= -.13965532E+04 E0= -.13965532E+04  d E =-.139655E+04  mag=     2.0000
   2 F= -.13967044E+04 E0= -.13967044E+04  d E =-.139670E+04  mag=     2.0000
   3 F= -.13967580E+04 E0= -.13967580E+04  d E =-.139676E+04  mag=     2.0000
   4 F= -.13967957E+04 E0= -.13967957E+04  d E =-.139680E+04  mag=     2.0000
   5 F= -.13967817E+04 E0= -.13967817E+04  d E =-.139678E+04  mag=     2.0000
   6 F= -.13968505E+04 E0= -.13968505E+04  d E =-.139685E+04  mag=     2.0000
   7 F= -.13968138E+04 E0= -.13968138E+04  d E =-.139681E+04  mag=     2.0000
   8 F= -.13968701E+04 E0= -.13968701E+04  d E =-.139687E+04  mag=     2.0000
   9 F= -.13968720E+04 E0= -.13968720E+04  d E =-.139687E+04  mag=     2.0000
  10 F= -.13968783E+04 E0= -.13968783E+04  d E =-.139688E+04  mag=     2.0000
  11 F= -.13968654E+04 E0= -.13968654E+04  d E =-.139687E+04  mag=     2.0000
  12 F= -.13968784E+04 E0= -.13968784E+04  d E =-.139688E+04  mag=     2.0000
  13 F= -.13968403E+04 E0= -.13968403E+04  d E =-.139684E+04  mag=     2.0000
  14 F= -.13968782E+04 E0= -.13968782E+04  d E =-.139688E+04  mag=     2.0000
  15 F= -.13968773E+04 E0= -.13968773E+04  d E =-.139688E+04  mag=     2.0000
  16 F= -.13968738E+04 E0= -.13968738E+04  d E =-.139687E+04  mag=     2.0000
  17 F= -.13968736E+04 E0= -.13968736E+04  d E =-.139687E+04  mag=     2.0000
   1 F= -.13968744E+04 E0= -.13968744E+04  d E =-.167652E-12  mag=     2.0000

       N       E                     dE             d eps       ncg     rms          rms(c)
DAV:   1    -0.139687441406E+04   -0.13969E+04   -0.75508E-05   792   0.129E-02    0.340E-02
DAV:   2    -0.139687441174E+04    0.23191E-05   -0.11544E-05   752   0.918E-03    0.303E-02
DAV:   3    -0.139687441123E+04    0.51278E-06   -0.57355E-06   744   0.489E-03
   1 F= -.13968744E+04 E0= -.13968744E+04  d E =-.167652E-12  mag=     2.0000

  free  energy   TOTEN  =     -1396.87441123 eV
  energy  without entropy=    -1396.87441123  energy(sigma->0) =    -1396.87441123
```

It has 2 electrons more than the nominal charges would give. It started from PET-MAD's structure, with the bonds round one or two ions bent to hold the extra charge, slightly shaken. In 19 steps F fell by 0.60 eV, E0 ended at −1396.8744 eV, and the largest force ended at 0.227 eV/Å. The cell's moment is 2.00 μB. The relaxation and the second sampling of k took 62 min of wall time on 16 CPU cores.

Its atoms are F 1 to 48, Ga 49 to 56, Rh 57 to 65 and Tl 66 to 80. These are the relaxed atoms nearest to the defect, and any others that moved far or hold much spin, with the moments that VASP found in their spheres.

| Atom | From the defect (Å) | Offset x, y, z (Å) | Moved (Å) | Moment (μB) |
|---|---|---|---|---|
| Rh65 (the defect's) | 0.00 | 0.00 0.00 0.00 | 0.11 | 1.07 |
| F34 | 2.28 | 0.71 0.69 2.05 | 0.25 | 0.02 |
| Rh64 | 2.39 | 2.21 0.68 −0.62 | 0.26 | 0.65 |
| Rh61 | 2.41 | −2.07 −1.02 0.71 | 0.10 | 0.46 |
| F44 | 2.61 | −0.95 1.87 −1.56 | 0.13 | −0.01 |
| F45 | 2.65 | −0.72 −1.12 −2.29 | 0.17 | 0.01 |
| Tl66 | 3.03 | 0.48 −2.96 −0.41 | 0.43 | −0.03 |
| F25 | 3.20 | −2.10 0.08 2.42 | 0.04 | 0.00 |
| F38 | 3.20 | 2.18 −0.51 −2.30 | 0.18 | 0.00 |
| Rh60 | 3.24 | −3.07 0.79 −0.68 | 0.05 | −0.09 |
| F27 | 3.34 | 1.76 −2.15 1.84 | 0.11 | 0.00 |
| F18 | 3.35 | 2.46 2.13 0.82 | 0.13 | 0.00 |
| F29 | 3.48 | −2.35 −2.45 −0.76 | 0.02 | 0.00 |
| F40 | 3.49 | 1.72 2.34 −1.94 | 0.09 | 0.01 |

VASP's levels round the last filled one were these, in eV.

```
 spin component 1
 k-point     1 :       0.2300    0.2700    0.2920
  band No.  band energies     occupation
    354       3.1679      1.00000
    355       3.2256      1.00000
    356       3.2626      1.00000
    357       3.3374      1.00000
    358       3.3570      1.00000
    359       3.3876      1.00000
    360       4.0893      0.00000
    361       4.3830      0.00000
    362       4.4467      0.00000
    363       4.5966      0.00000
    364       4.8318      0.00000
    365       4.9429      0.00000
 spin component 2
 k-point     1 :       0.2300    0.2700    0.2920
  band No.  band energies     occupation
    352       3.2589      1.00000
    353       3.2661      1.00000
    354       3.3375      1.00000
    355       3.3573      1.00000
    356       3.3878      1.00000
    357       3.4471      1.00000
    358       4.0957      0.00000
    359       4.3049      0.00000
    360       4.4254      0.00000
    361       4.4481      0.00000
    362       4.5925      0.00000
    363       4.6304      0.00000
```

The mean potential at the atoms differs from the perfect cell's so that +0.069 eV is added to each, and the perfect cell's highest filled level, 3.460 eV, is taken away. The shares are from VASP's projections on the atoms.

| Spin | Band | Level (eV) | Filling | Atoms spanned | Largest shares |
|---|---|---|---|---|---|
| up | 359 | 0.00 | 1.00 | 2.4 | Rh63 50%, Rh58 41% |
| up | 360 | 0.70 | 0.00 | 3.4 | Rh65 50%, Rh61 18%, Rh64 10% |
| down | 357 | 0.06 | 1.00 | 4.2 | Rh65 40%, Rh60 18%, Rh61 17% |
| down | 358 | 0.70 | 0.00 | 3.1 | Rh65 43%, Rh61 26%, Rh64 25% |
| down | 359 | 0.91 | 0.00 | 5.5 | Rh65 28%, Rh64 20%, Rh61 16% |

E_defect − E_perfect = −1396.8744 − (−1429.0665) = 32.192 eV.

With the second sampling of k the same atoms gave this.

```
   1 F= -.13968712E+04 E0= -.13968712E+04  d E =-.982812E-17  mag=     2.0000
```

There the difference is −1396.8712 − (−1429.0803) = 32.209 eV. The error bar is √(0.017² + 0.010²), which is rounded to 0.02 eV.

Against the pure elements, with E_F = 0, E_f = 32.192 + (−52.815) − (−23.984) = 3.36 ± 0.02 eV. It becomes 3.36 + (−1.28) − (0.12) = 1.95 eV when Tl-rich and 3.36 + (−1.38) − (0.13) = 1.86 eV when Tl-poor.

##### Its transition levels

Its lowest states cross where E_F = (3.36 − (2.39))/1 = 0.98 eV, from +1 to 0.

#### The Rh-on-Ga antisite, on site Ga3

##### Charge +2

VASP printed this energy after each step of the relaxation, in eV, and then these last iterations.

```
   1 F= -.14431917E+04 E0= -.14431748E+04  d E =-.338295E-01
   1 F= -.14433841E+04 E0= -.14433688E+04  d E =-.144338E+04
   2 F= -.14431836E+04 E0= -.14431691E+04  d E =-.144318E+04
   3 F= -.14439084E+04 E0= -.14438938E+04  d E =-.144391E+04
   4 F= -.14430552E+04 E0= -.14430413E+04  d E =-.144306E+04
   5 F= -.14441423E+04 E0= -.14441266E+04  d E =-.144414E+04
   6 F= -.14437605E+04 E0= -.14437458E+04  d E =-.144376E+04
   7 F= -.14441971E+04 E0= -.14441816E+04  d E =-.144420E+04
   8 F= -.14441002E+04 E0= -.14440848E+04  d E =-.144410E+04
   9 F= -.14442573E+04 E0= -.14442419E+04  d E =-.144426E+04
  10 F= -.14439342E+04 E0= -.14439189E+04  d E =-.144393E+04
  11 F= -.14442247E+04 E0= -.14442093E+04  d E =-.144422E+04
  12 F= -.14442566E+04 E0= -.14442415E+04  d E =-.144426E+04
  13 F= -.14442388E+04 E0= -.14442234E+04  d E =-.144424E+04
  14 F= -.14440858E+04 E0= -.14440709E+04  d E =-.144409E+04
  15 F= -.14442510E+04 E0= -.14442359E+04  d E =-.144425E+04
  16 F= -.14442517E+04 E0= -.14442367E+04  d E =-.144425E+04
   1 F= -.14442743E+04 E0= -.14442596E+04  d E =-.294800E-01
   1 F= -.14441421E+04 E0= -.14441272E+04  d E =-.297339E-01
   1 F= -.14429694E+04 E0= -.14429543E+04  d E =-.302350E-01
   1 F= -.14442549E+04 E0= -.14442395E+04  d E =-.307015E-01
   1 F= -.14441715E+04 E0= -.14441563E+04  d E =-.304573E-01
   1 F= -.14443044E+04 E0= -.14442892E+04  d E =-.304350E-01
   1 F= -.14443059E+04 E0= -.14442910E+04  d E =-.298973E-01
   1 F= -.14433994E+04 E0= -.14433856E+04  d E =-.276278E-01
   1 F= -.14442598E+04 E0= -.14442450E+04  d E =-.294609E-01
   1 F= -.14443145E+04 E0= -.14442996E+04  d E =-.297195E-01
   1 F= -.14443144E+04 E0= -.14442997E+04  d E =-.294504E-01
   1 F= -.14442335E+04 E0= -.14442181E+04  d E =-.144423E+04
   2 F= -.14443372E+04 E0= -.14443222E+04  d E =-.144434E+04
   3 F= -.14443287E+04 E0= -.14443137E+04  d E =-.144433E+04
   4 F= -.14443407E+04 E0= -.14443256E+04  d E =-.144434E+04
   5 F= -.14443338E+04 E0= -.14443186E+04  d E =-.144433E+04
   6 F= -.14443419E+04 E0= -.14443269E+04  d E =-.144434E+04
   7 F= -.14443403E+04 E0= -.14443252E+04  d E =-.144434E+04
   8 F= -.14443423E+04 E0= -.14443273E+04  d E =-.144434E+04
   9 F= -.14443407E+04 E0= -.14443256E+04  d E =-.144434E+04
  10 F= -.14443423E+04 E0= -.14443273E+04  d E =-.144434E+04
   1 F= -.14443420E+04 E0= -.14443268E+04  d E =-.304819E-01
   1 F= -.14442524E+04 E0= -.14442370E+04  d E =-.308444E-01
   1 F= -.14443426E+04 E0= -.14443274E+04  d E =-.304497E-01

       N       E                     dE             d eps       ncg     rms          rms(c)
...
DAV:  20    -0.144433870812E+04    0.29912E-02   -0.21446E-02   784   0.218E-01    0.192E+00
DAV:  21    -0.144434228586E+04   -0.35777E-02   -0.12623E-01   768   0.182E-01    0.147E+00
DAV:  22    -0.144434121309E+04    0.10728E-02   -0.21559E-02   672   0.172E-01    0.615E-01
DAV:  23    -0.144434232193E+04   -0.11088E-02   -0.44548E-03   672   0.933E-02    0.283E-01
DAV:  24    -0.144434248608E+04   -0.16415E-03   -0.20538E-03   488   0.707E-02    0.189E-01
DAV:  25    -0.144434263476E+04   -0.14868E-03   -0.11932E-03   424   0.425E-02
   1 F= -.14443426E+04 E0= -.14443274E+04  d E =-.304497E-01

  free  energy   TOTEN  =     -1444.34263476 eV
  energy  without entropy=    -1444.31218504  energy(sigma->0) =    -1444.32740990
```

It started from the perfect crystal's positions, slightly shaken. In 41 steps F fell by 1.15 eV, E0 ended at −1444.3274 eV, and the largest force ended at 0.076 eV/Å. Its electrons are even in number, and this run had no unpaired spins. The last 14 of those steps, a run of their own, and the second sampling of k took 84 min of wall time on 16 CPU cores.

Its atoms are F 1 to 48, Ga 49 to 55, Rh 56 to 64 and Tl 65 to 80. These are the relaxed atoms nearest to the defect, and any others that moved far.

| Atom | From the defect (Å) | Offset x, y, z (Å) | Moved (Å) |
|---|---|---|---|
| Rh60 (the defect's) | 0.00 | 0.00 0.00 0.00 | 0.01 |
| F46 | 1.98 | −1.69 −1.00 −0.27 | 0.16 |
| F45 | 1.98 | 1.68 1.00 0.27 | 0.15 |
| F30 | 2.00 | 0.03 0.38 −1.96 | 0.09 |
| F29 | 2.00 | −0.03 −0.38 1.96 | 0.09 |
| F13 | 2.01 | 1.00 −1.70 −0.35 | 0.10 |
| F14 | 2.01 | −1.01 1.70 0.35 | 0.12 |
| Rh62 | 3.55 | −0.12 −1.03 −3.39 | 0.06 |
| Rh61 | 3.55 | 0.12 1.03 3.40 | 0.08 |
| Rh58 | 3.57 | 0.81 −2.84 −2.00 | 0.03 |
| Rh59 | 3.57 | −0.81 2.84 2.01 | 0.04 |
| Tl73 | 3.67 | −2.70 −1.33 2.10 | 0.04 |
| Tl74 | 3.68 | 2.72 1.33 −2.09 | 0.04 |
| Tl66 | 3.74 | −2.83 1.30 −2.07 | 0.03 |

VASP's levels round the last filled one were these, in eV.

```
 k-point     1 :       0.2300    0.2700    0.2920
  band No.  band energies     occupation
    352       2.9187      2.00000
    353       2.9536      1.99991
    354       2.9665      1.99732
    355       2.9853      1.90529
    356       2.9926      1.75202
    357       3.0035      1.30103
    358       3.0081      1.04443
    359       4.1155      0.00000
    360       4.1811      0.00000
    361       4.3303      0.00000
    362       4.4588      0.00000
    363       4.5314      0.00000
```

The mean potential at the atoms differs from the perfect cell's so that +0.041 eV is added to each, and the perfect cell's highest filled level, 3.460 eV, is taken away. The shares are from VASP's projections on the atoms.

| Band | Level (eV) | Filling | Atoms spanned | Largest shares |
|---|---|---|---|---|
| 357 | −0.42 | 0.65 | 7.3 | Rh64 21%, Rh56 18%, Rh63 17% |
| 358 | −0.41 | 0.52 | 8.8 | Rh58 15%, Rh59 15%, Rh63 13% |
| 359 | 0.70 | 0.00 | 12.4 | Rh56 15%, Rh61 13%, Rh59 10% |
| 360 | 0.76 | 0.00 | 12.1 | Rh57 15%, Rh62 13%, Rh58 10% |
| 361 | 0.91 | 0.00 | 13.7 | Rh61 11%, Rh64 10%, Rh56 10% |

The defect, or an ion beside it, has taken one or more electrons from the host, each of which leaves a hole. The orbital that holds the hole, or part of it, spans 7.3 atoms and lies near the valence band's edge, so the hole has gone to the band. From this start the defect doesn't localise that carrier, so this isn't counted as a charge state of its own. The carrier is taken as free, which leaves out any weaker binding.

##### Charge +1

VASP printed this energy after each step of the relaxation, in eV, and then these last iterations.

```
   1 F= -.14410205E+04 E0= -.14410144E+04  d E =-.122048E-01  mag=    -0.4334
   1 F= -.14408532E+04 E0= -.14408473E+04  d E =-.144085E+04  mag=    -0.3482
   2 F= -.14411920E+04 E0= -.14411857E+04  d E =-.144119E+04  mag=    -0.3598
   3 F= -.14410654E+04 E0= -.14410593E+04  d E =-.144107E+04  mag=    -0.3540
   4 F= -.14412535E+04 E0= -.14412474E+04  d E =-.144125E+04  mag=    -0.3654
   5 F= -.14407872E+04 E0= -.14407813E+04  d E =-.144079E+04  mag=    -0.4286
   6 F= -.14412327E+04 E0= -.14412266E+04  d E =-.144123E+04  mag=    -0.4008
   7 F= -.14412669E+04 E0= -.14412607E+04  d E =-.144127E+04  mag=    -0.3266
   8 F= -.14412349E+04 E0= -.14412287E+04  d E =-.144123E+04  mag=    -0.2422
   9 F= -.14405809E+04 E0= -.14405751E+04  d E =-.144058E+04  mag=    -0.3586
  10 F= -.14387447E+04 E0= -.14387413E+04  d E =-.143874E+04  mag=     0.6823
  11 F= -.14333878E+04 E0= -.14333842E+04  d E =-.143339E+04  mag=     0.6579
  12 F= -.14391292E+04 E0= -.14391252E+04  d E =-.143913E+04  mag=     0.5812
  13 F= -.14396076E+04 E0= -.14396064E+04  d E =-.143961E+04  mag=     0.9217
  14 F= -.14398660E+04 E0= -.14398660E+04  d E =-.143987E+04  mag=     1.0000
   1 F= -.14398673E+04 E0= -.14398673E+04  d E =-.210900E-11  mag=     1.0000
   1 F= -.14412752E+04 E0= -.14412695E+04  d E =-.113375E-01  mag=     1.0000

       N       E                     dE             d eps       ncg     rms          rms(c)
DAV:   1    -0.144128148103E+04   -0.14413E+04   -0.61903E-02  1152   0.184E-01    0.213E+00
DAV:   2    -0.144127245524E+04    0.90258E-02   -0.91681E-03   880   0.112E-01    0.115E+00
DAV:   3    -0.144127492432E+04   -0.24691E-02   -0.17048E-03   784   0.644E-02    0.802E-01
DAV:   4    -0.144127519054E+04   -0.26622E-03   -0.10160E-03   768   0.422E-02
   1 F= -.14412752E+04 E0= -.14412695E+04  d E =-.113375E-01  mag=     1.0000

  free  energy   TOTEN  =     -1441.27519054 eV
  energy  without entropy=    -1441.26385301  energy(sigma->0) =    -1441.26952178
```

It started from the perfect crystal's positions, with the bonds round one or two ions bent to hold the extra charge, slightly shaken. In 17 steps F fell by 0.25 eV, E0 ended at −1441.2695 eV, and the largest force ended at 0.256 eV/Å. The relaxation hadn't ended, with about 0.09 eV still to gain, so the energy is an upper bound. The cell's moment is 1.00 μB. The relaxation and the second sampling of k took 215 min of wall time on 16 CPU cores.

Its atoms are F 1 to 48, Ga 49 to 55, Rh 56 to 64 and Tl 65 to 80. These are the relaxed atoms nearest to the defect, and any others that moved far or hold much spin, with the moments that VASP found in their spheres.

| Atom | From the defect (Å) | Offset x, y, z (Å) | Moved (Å) | Moment (μB) |
|---|---|---|---|---|
| Rh60 (the defect's) | 0.00 | 0.00 0.00 0.00 | 0.01 | −0.02 |
| F45 | 1.98 | 1.71 0.97 0.25 | 0.13 | 0.00 |
| F46 | 1.98 | −1.71 −0.97 −0.26 | 0.14 | 0.00 |
| F29 | 2.00 | −0.01 −0.39 1.96 | 0.09 | 0.00 |
| F30 | 2.00 | 0.01 0.40 −1.96 | 0.08 | 0.00 |
| F13 | 2.01 | 0.97 −1.73 −0.33 | 0.10 | 0.00 |
| F14 | 2.01 | −0.97 1.73 0.32 | 0.09 | 0.00 |
| Rh62 | 3.54 | −0.16 −1.01 −3.39 | 0.03 | 0.06 |
| Rh61 | 3.55 | 0.17 1.02 3.40 | 0.03 | 0.01 |
| Rh58 | 3.57 | 0.79 −2.85 −2.00 | 0.02 | 0.09 |
| Rh59 | 3.58 | −0.79 2.87 1.99 | 0.02 | 0.05 |
| Tl73 | 3.66 | −2.70 −1.31 2.09 | 0.04 | 0.00 |
| Tl74 | 3.68 | 2.71 1.34 −2.11 | 0.03 | 0.00 |
| Tl66 | 3.75 | −2.82 1.31 −2.09 | 0.02 | 0.00 |
| Rh63 | 5.89 | −4.76 −2.83 −1.98 | 0.02 | 0.20 |
| Rh64 | 5.90 | 4.76 2.87 1.97 | 0.01 | 0.25 |
| Rh57 | 6.44 | 5.38 −0.98 −3.40 | 0.02 | 0.15 |
| Rh56 | 6.45 | −5.39 1.00 3.39 | 0.03 | 0.20 |

VASP's levels round the last filled one were these, in eV.

```
 spin component 1
 k-point     1 :       0.2300    0.2700    0.2920
  band No.  band energies     occupation
    353       3.0372      1.00000
    354       3.0444      1.00000
    355       3.0608      1.00000
    356       3.1643      1.00000
    357       3.2078      1.00000
    358       3.2292      1.00000
    359       4.2832      0.00000
    360       4.3473      0.00000
    361       4.5005      0.00000
    362       4.6237      0.00000
    363       4.7291      0.00000
    364       4.8922      0.00000
 spin component 2
 k-point     1 :       0.2300    0.2700    0.2920
  band No.  band energies     occupation
    352       3.1593      1.00000
    353       3.1773      1.00000
    354       3.2351      1.00000
    355       3.2557      1.00000
    356       3.3308      0.99507
    357       3.3649      0.56698
    358       3.3695      0.43795
    359       4.3518      0.00000
    360       4.4242      0.00000
    361       4.5676      0.00000
    362       4.6908      0.00000
    363       4.7192      0.00000
```

The mean potential at the atoms differs from the perfect cell's so that +0.007 eV is added to each, and the perfect cell's highest filled level, 3.460 eV, is taken away. The shares are from VASP's projections on the atoms.

| Spin | Band | Level (eV) | Filling | Atoms spanned | Largest shares |
|---|---|---|---|---|---|
| up | 358 | −0.22 | 1.00 | 2.6 | Rh59 49%, Rh61 38%, Rh64 3% |
| up | 359 | 0.83 | 0.00 | 12.2 | Rh57 15%, Rh62 11%, Rh58 11% |
| up | 360 | 0.89 | 0.00 | 11.2 | Rh56 17%, Rh59 13%, Rh57 12% |
| down | 357 | −0.09 | 0.57 | 8.2 | Rh63 20%, Rh57 16%, Rh64 14% |
| down | 358 | −0.08 | 0.44 | 7.6 | Rh64 22%, Rh56 18%, Rh63 13% |
| down | 359 | 0.90 | 0.00 | 12.9 | Rh56 13%, Rh57 12%, Rh59 9% |

The defect, or an ion beside it, has taken one or more electrons from the host, each of which leaves a hole. The orbital that holds the hole, or part of it, spans 8.2 atoms and lies near the valence band's edge, so the hole has gone to the band. From this start the defect doesn't localise that carrier, so this isn't counted as a charge state of its own. The carrier is taken as free, which leaves out any weaker binding.

##### Charge 0

VASP printed this energy after each step of the relaxation, in eV, and then these last iterations.

```
   1 F= -.14371518E+04 E0= -.14371518E+04  d E =-.248508E-14  mag=    -0.0000
   1 F= -.14374595E+04 E0= -.14374595E+04  d E =-.143746E+04  mag=     0.0000
   2 F= -.14376701E+04 E0= -.14376701E+04  d E =-.143767E+04  mag=    -0.0000
   3 F= -.14376136E+04 E0= -.14376136E+04  d E =-.143761E+04  mag=    -0.0000
   4 F= -.14378064E+04 E0= -.14378064E+04  d E =-.143781E+04  mag=    -0.0000
   5 F= -.14377640E+04 E0= -.14377640E+04  d E =-.143776E+04  mag=    -0.0000
   6 F= -.14378371E+04 E0= -.14378371E+04  d E =-.143784E+04  mag=    -0.0000
   7 F= -.14378313E+04 E0= -.14378313E+04  d E =-.143783E+04  mag=    -0.0000
   8 F= -.14378432E+04 E0= -.14378432E+04  d E =-.143784E+04  mag=    -0.0000
   9 F= -.14378289E+04 E0= -.14378289E+04  d E =-.143783E+04  mag=    -0.0000
  10 F= -.14378464E+04 E0= -.14378464E+04  d E =-.143785E+04  mag=    -0.0000
  11 F= -.14378335E+04 E0= -.14378335E+04  d E =-.143783E+04  mag=    -0.0000
  12 F= -.14378458E+04 E0= -.14378458E+04  d E =-.143785E+04  mag=    -0.0000
  13 F= -.14378295E+04 E0= -.14378295E+04  d E =-.143783E+04  mag=     0.0000
  14 F= -.14378464E+04 E0= -.14378464E+04  d E =-.143785E+04  mag=    -0.0000
  15 F= -.14378301E+04 E0= -.14378301E+04  d E =-.143783E+04  mag=    -0.0000
   1 F= -.14378307E+04 E0= -.14378307E+04  d E =-.160635E-23  mag=    -0.0000
   1 F= -.14378473E+04 E0= -.14378473E+04  d E =-.109618E-21  mag=    -0.0000

       N       E                     dE             d eps       ncg     rms          rms(c)
DAV:   1    -0.143784734743E+04   -0.14378E+04   -0.29601E-04   816   0.349E-02    0.472E-02
DAV:   2    -0.143784734749E+04   -0.59910E-07   -0.51434E-05   768   0.166E-02    0.412E-02
DAV:   3    -0.143784734607E+04    0.14254E-05   -0.18068E-05   768   0.108E-02
   1 F= -.14378473E+04 E0= -.14378473E+04  d E =-.109618E-21  mag=    -0.0000

  free  energy   TOTEN  =     -1437.84734607 eV
  energy  without entropy=    -1437.84734607  energy(sigma->0) =    -1437.84734607
```

It has 2 electrons more than the nominal charges would give. It started from PET-MAD's structure, with the bonds round one or two ions bent to hold the extra charge, slightly shaken. In 18 steps F fell by 0.70 eV, E0 ended at −1437.8474 eV, and the largest force ended at 0.138 eV/Å. The cell's moment is 0.00 μB. The relaxation and the second sampling of k took 64 min of wall time on 16 CPU cores.

Its atoms are F 1 to 48, Ga 49 to 55, Rh 56 to 64 and Tl 65 to 80. These are the relaxed atoms nearest to the defect, and any others that moved far or hold much spin, with the moments that VASP found in their spheres.

| Atom | From the defect (Å) | Offset x, y, z (Å) | Moved (Å) | Moment (μB) |
|---|---|---|---|---|
| Rh60 (the defect's) | 0.00 | 0.00 0.00 0.00 | 0.01 | 0.00 |
| F46 | 1.98 | −1.70 −0.99 −0.24 | 0.14 | 0.00 |
| F45 | 1.98 | 1.70 0.99 0.25 | 0.14 | 0.00 |
| F30 | 2.01 | 0.00 0.40 −1.97 | 0.09 | 0.00 |
| F29 | 2.01 | −0.01 −0.41 1.97 | 0.09 | 0.00 |
| F13 | 2.01 | 0.98 −1.73 −0.32 | 0.10 | 0.00 |
| F14 | 2.01 | −0.99 1.73 0.31 | 0.09 | 0.00 |
| Rh61 | 3.55 | 0.16 1.01 3.40 | 0.03 | 0.00 |
| Rh62 | 3.55 | −0.18 −1.02 −3.40 | 0.03 | 0.00 |
| Rh59 | 3.58 | −0.80 2.86 2.00 | 0.02 | 0.00 |
| Rh58 | 3.58 | 0.79 −2.86 −2.00 | 0.02 | 0.00 |
| Tl74 | 3.67 | 2.71 1.30 −2.11 | 0.02 | 0.00 |
| Tl73 | 3.67 | −2.71 −1.30 2.11 | 0.02 | 0.00 |
| Tl65 | 3.74 | 2.82 −1.28 2.09 | 0.02 | 0.00 |

VASP's levels round the last filled one were these, in eV. The second spin's were the same.

```
 spin component 1
 k-point     1 :       0.2300    0.2700    0.2920
  band No.  band energies     occupation
    353       3.3624      1.00000
    354       3.4245      1.00000
    355       3.4287      1.00000
    356       3.4337      1.00000
    357       3.4752      1.00000
    358       3.4918      1.00000
    359       4.4752      0.00000
    360       4.5532      0.00000
    361       4.6950      0.00000
    362       4.7939      0.00000
    363       4.8273      0.00000
    364       5.0850      0.00000
```

The mean potential at the atoms differs from the perfect cell's so that −0.030 eV is added to each, and the perfect cell's highest filled level, 3.460 eV, is taken away. The shares are from VASP's projections on the atoms.

| Band | Level (eV) | Filling | Atoms spanned | Largest shares |
|---|---|---|---|---|
| 358 | 0.00 | 1.00 | 4.6 | Rh63 30%, Rh57 24%, Rh64 21% |
| 359 | 0.98 | 0.00 | 13.2 | Rh56 12%, Rh57 11%, Rh61 11% |

E_defect − E_perfect = −1437.8474 − (−1429.0665) = −8.781 eV.

With the second sampling of k the same atoms gave this.

```
   1 F= -.14378528E+04 E0= -.14378528E+04  d E =-.205780E-11  mag=    -0.0000
```

There the difference is −1437.8528 − (−1429.0803) = −8.773 eV. The error bar is √(0.008² + 0.006²), which is rounded to 0.01 eV.

Against the pure elements, with E_F = 0, E_f = −8.781 + (−11.032) − (−23.984) = 4.17 ± 0.01 eV. It becomes 4.17 + (−4.29) − (0.12) = −0.24 eV when Tl-rich and 4.17 + (−4.38) − (0.13) = −0.33 eV when Tl-poor.

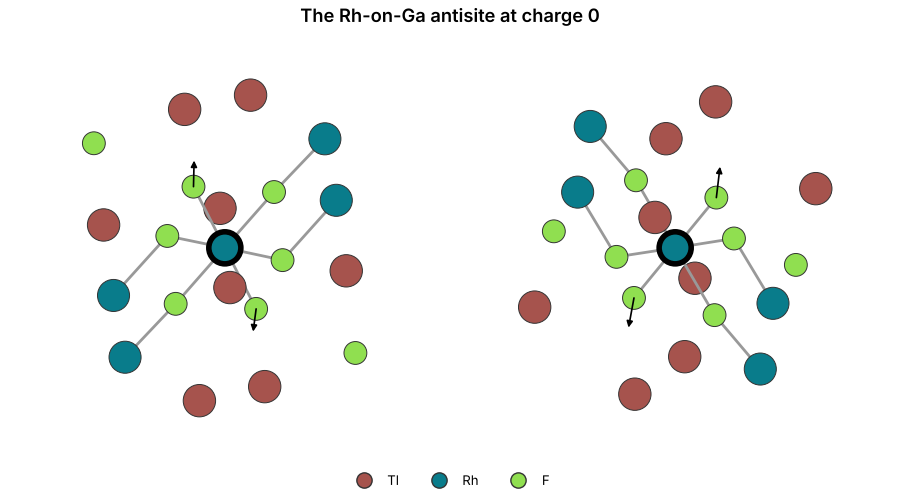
The relaxed atoms within 4.1 Å of the Rh-on-Ga antisite at charge 0, in two views. The defect's own atom has a thick black ring. An arrow starts at an atom's new place and shows the move that brought it there, 6 times enlarged, where that is over 0.1 Å.

##### Its transition levels

Only charge 0 counts as a state of its own, so no level is found.

#### The F vacancy, on site F10

##### Charge +1

VASP printed this energy after each step of the relaxation, in eV, and then these last iterations.

```
   1 F= -.14251594E+04 E0= -.14251594E+04  d E =-.861959E-16
   1 F= -.14257486E+04 E0= -.14257486E+04  d E =-.142575E+04
   2 F= -.14256185E+04 E0= -.14256185E+04  d E =-.142562E+04
   3 F= -.14258253E+04 E0= -.14258253E+04  d E =-.142583E+04
   4 F= -.14258309E+04 E0= -.14258309E+04  d E =-.142583E+04
   5 F= -.14258952E+04 E0= -.14258952E+04  d E =-.142590E+04
   6 F= -.14258972E+04 E0= -.14258972E+04  d E =-.142590E+04
   7 F= -.14259115E+04 E0= -.14259115E+04  d E =-.142591E+04
   8 F= -.14259217E+04 E0= -.14259217E+04  d E =-.142592E+04
   9 F= -.14259268E+04 E0= -.14259268E+04  d E =-.142593E+04
  10 F= -.14259261E+04 E0= -.14259261E+04  d E =-.142593E+04
  11 F= -.14259339E+04 E0= -.14259339E+04  d E =-.142593E+04
  12 F= -.14259338E+04 E0= -.14259338E+04  d E =-.142593E+04
  13 F= -.14259384E+04 E0= -.14259384E+04  d E =-.142594E+04
  14 F= -.14259378E+04 E0= -.14259378E+04  d E =-.142594E+04
  15 F= -.14259410E+04 E0= -.14259410E+04  d E =-.142594E+04
  16 F= -.14259408E+04 E0= -.14259408E+04  d E =-.142594E+04
  17 F= -.14259430E+04 E0= -.14259430E+04  d E =-.142594E+04
  18 F= -.14259434E+04 E0= -.14259434E+04  d E =-.142594E+04
   1 F= -.14259456E+04 E0= -.14259456E+04  d E =-.855686E-34
   1 F= -.14259457E+04 E0= -.14259457E+04  d E =-.188212E-33
   1 F= -.14259505E+04 E0= -.14259505E+04  d E =-.770073E-32

       N       E                     dE             d eps       ncg     rms          rms(c)
...
DAV:   8    -0.142595158504E+04   -0.19656E-03   -0.77785E-03   832   0.225E-01    0.226E-01
DAV:   9    -0.142595085193E+04    0.73310E-03   -0.12469E-03   744   0.138E-01    0.153E-01
DAV:  10    -0.142595066473E+04    0.18720E-03   -0.71229E-03   736   0.276E-01    0.107E-01
DAV:  11    -0.142595067956E+04   -0.14829E-04   -0.18506E-03   736   0.111E-01    0.105E-01
DAV:  12    -0.142595051956E+04    0.16000E-03   -0.66268E-04   584   0.788E-02    0.414E-02
DAV:  13    -0.142595051881E+04    0.75204E-06   -0.40520E-04   488   0.565E-02
   1 F= -.14259505E+04 E0= -.14259505E+04  d E =-.770073E-32

  free  energy   TOTEN  =     -1425.95051881 eV
  energy  without entropy=    -1425.95051881  energy(sigma->0) =    -1425.95051881
```

At this charge every ion could keep its nominal one. It started from the perfect crystal's positions, slightly shaken. In 22 steps F fell by 0.79 eV, E0 ended at −1425.9505 eV, and the largest force ended at 0.056 eV/Å. Its electrons are even in number, and this run had no unpaired spins. The relaxation and the second sampling of k took 43 min of wall time on 16 CPU cores.

Its atoms are F 1 to 47, Ga 48 to 55, Rh 56 to 63 and Tl 64 to 79. These are the relaxed atoms nearest to the defect, and any others that moved far.

| Atom | From the defect (Å) | Offset x, y, z (Å) | Moved (Å) |
|---|---|---|---|
| Ga55 | 2.19 | −1.21 −1.29 1.29 | 0.26 |
| F46 | 2.23 | −0.84 0.35 2.03 | 0.54 |
| F47 | 2.46 | −1.03 −2.22 −0.28 | 0.27 |
| F40 | 2.59 | 0.52 −1.82 1.77 | 0.09 |
| Tl79 | 2.60 | −0.93 1.95 −1.43 | 0.07 |
| Rh58 | 2.69 | 2.21 1.27 −0.86 | 0.09 |
| F39 | 2.85 | −2.75 −0.50 0.54 | 0.10 |
| F15 | 2.91 | 2.85 −0.41 0.43 | 0.06 |
| F41 | 3.10 | 2.00 −0.11 −2.37 | 0.06 |
| Tl70 | 3.32 | 1.69 0.31 2.85 | 0.07 |
| F45 | 3.33 | −0.19 3.19 0.91 | 0.07 |
| Tl74 | 3.33 | 1.90 −2.69 −0.54 | 0.11 |
| F13 | 3.52 | 2.37 2.47 0.81 | 0.11 |
| Rh62 | 3.59 | −3.30 1.18 −0.79 | 0.07 |

VASP's levels round the last filled one were these, in eV.

```
 k-point     1 :       0.2300    0.2700    0.2920
  band No.  band energies     occupation
    351       3.3105      2.00000
    352       3.3227      2.00000
    353       3.3963      2.00000
    354       3.4131      2.00000
    355       3.4335      2.00000
    356       3.4861      2.00000
    357       4.2733      0.00000
    358       4.5298      0.00000
    359       4.5581      0.00000
    360       4.7381      0.00000
    361       5.1170      0.00000
    362       5.1659      0.00000
```

The mean potential at the atoms differs from the perfect cell's so that +0.044 eV is added to each, and the perfect cell's highest filled level, 3.460 eV, is taken away. The shares are from VASP's projections on the atoms.

| Band | Level (eV) | Filling | Atoms spanned | Largest shares |
|---|---|---|---|---|
| 356 | 0.07 | 1.00 | 2.4 | Rh59 50%, Rh60 41% |
| 357 | 0.86 | 0.00 | 5.6 | Rh57 26%, Rh61 26%, Rh62 14% |

VASP's potentials at the atoms were these, in eV.

```
       1 -81.1012       2 -81.1500       3 -80.5465       4 -80.6865       5 -81.3985
       6 -81.4431       7 -80.0599       8 -80.0646       9 -80.2546      10 -80.2026
      11 -80.4778      12 -80.4513      13 -81.1247      14 -81.0941      15 -80.7745
      16 -80.7124      17 -80.9765      18 -80.9543      19 -80.1396      20 -80.0899
      21 -80.3499      22 -80.3413      23 -80.3271      24 -80.2857      25 -81.0977
      26 -81.1388      27 -80.5380      28 -80.6379      29 -81.3646      30 -81.4103
      31 -79.9830      32 -79.9814      33 -80.3170      34 -80.2996      35 -80.4381
      36 -80.4115      37 -81.1402      38 -81.1591      39 -81.0288      40 -81.0799
      41 -80.9362      42 -80.8857      43 -80.9981      44 -80.2888      45 -80.3455
      46 -80.7474      47 -80.6923      48 -71.2668      49 -71.0523      50 -71.4513
      51 -71.0843      52 -71.2587      53 -71.0167      54 -71.4215      55 -71.7188
      56 -73.6488      57 -73.8447      58 -73.4687      59 -73.4401      60 -73.6183
      61 -73.8939      62 -73.5949      63 -73.4351      64 -91.2115      65 -91.2085
      66 -91.1267      67 -91.2307      68 -90.9536      69 -90.9837      70 -91.0722
      71 -91.3375      72 -91.1733      73 -91.2726      74 -91.0526      75 -91.2622
      76 -90.9844      77 -91.0625      78 -91.0758      79 -91.5516
```

The point-charge model gives +0.136 eV for the images. Beyond 5.55 Å the 34 far atoms' potentials differ from the model's by +0.041 V, with a scatter of 0.063 V. So E_corr = 0.136 − (+1)(0.041) = +0.095 eV.

E_defect − E_perfect = −1425.9505 − (−1429.0665) = 3.116 eV.

With the second sampling of k the same atoms gave this.

```
   1 F= -.14259822E+04 E0= -.14259822E+04  d E =-.379932E-26
```

There the difference is −1425.9823 − (−1429.0803) = 3.098 eV. The error bar is √(0.018² + 0.063² + 0.002²), which is rounded to 0.07 eV.

Against the pure elements, with E_F = 0, E_f = 3.116 + (0.095) + (−2.857) + (+1)(2.542) = 2.90 ± 0.07 eV. It becomes 2.90 + (−2.35) = 0.54 eV when Tl-rich and 2.90 + (−2.31) = 0.59 eV when Tl-poor.

##### Charge 0

VASP printed this energy after each step of the relaxation, in eV, and then these last iterations.

```
   1 F= -.14212863E+04 E0= -.14212863E+04  d E =-.638462E-04  mag=     1.0000
   1 F= -.14216058E+04 E0= -.14216058E+04  d E =-.142161E+04  mag=     1.0000
   2 F= -.14215904E+04 E0= -.14215904E+04  d E =-.142159E+04  mag=     1.0000
   3 F= -.14217347E+04 E0= -.14217347E+04  d E =-.142173E+04  mag=     1.0000
   4 F= -.14216405E+04 E0= -.14216405E+04  d E =-.142164E+04  mag=     1.0000
   5 F= -.14218235E+04 E0= -.14218235E+04  d E =-.142182E+04  mag=     1.0000
   6 F= -.14218040E+04 E0= -.14218040E+04  d E =-.142180E+04  mag=     1.0000
   7 F= -.14218550E+04 E0= -.14218550E+04  d E =-.142186E+04  mag=     1.0000
   8 F= -.14218321E+04 E0= -.14218321E+04  d E =-.142183E+04  mag=     1.0000
   9 F= -.14218641E+04 E0= -.14218641E+04  d E =-.142186E+04  mag=     1.0000
  10 F= -.14218693E+04 E0= -.14218693E+04  d E =-.142187E+04  mag=     1.0000
  11 F= -.14218728E+04 E0= -.14218728E+04  d E =-.142187E+04  mag=     1.0000
  12 F= -.14218757E+04 E0= -.14218757E+04  d E =-.142188E+04  mag=     1.0000
  13 F= -.14218722E+04 E0= -.14218722E+04  d E =-.142187E+04  mag=     1.0000
  14 F= -.14218795E+04 E0= -.14218795E+04  d E =-.142188E+04  mag=     1.0000
  15 F= -.14218741E+04 E0= -.14218741E+04  d E =-.142187E+04  mag=     1.0000
  16 F= -.14218830E+04 E0= -.14218830E+04  d E =-.142188E+04  mag=     1.0000
  17 F= -.14218435E+04 E0= -.14218435E+04  d E =-.142184E+04  mag=     1.0000
  18 F= -.14218829E+04 E0= -.14218829E+04  d E =-.142188E+04  mag=     1.0000
  19 F= -.14218770E+04 E0= -.14218770E+04  d E =-.142188E+04  mag=     1.0000
  20 F= -.14218819E+04 E0= -.14218819E+04  d E =-.142188E+04  mag=     1.0000
  21 F= -.14218490E+04 E0= -.14218490E+04  d E =-.142185E+04  mag=     1.0000
   1 F= -.14218824E+04 E0= -.14218824E+04  d E =-.130547E-36  mag=     1.0000

       N       E                     dE             d eps       ncg     rms          rms(c)
DAV:   1    -0.142188234737E+04   -0.14219E+04   -0.41086E-04   824   0.424E-02    0.436E-02
DAV:   2    -0.142188235058E+04   -0.32019E-05   -0.78433E-05   768   0.273E-02    0.404E-02
DAV:   3    -0.142188235213E+04   -0.15553E-05   -0.36132E-05   768   0.161E-02
   1 F= -.14218824E+04 E0= -.14218824E+04  d E =-.130547E-36  mag=     1.0000

  free  energy   TOTEN  =     -1421.88235213 eV
  energy  without entropy=    -1421.88235213  energy(sigma->0) =    -1421.88235213
```

It has 1 electron more than the nominal charges would give. It started from PET-MAD's structure, with the bonds round one or two ions bent to hold the extra charge, slightly shaken. In 23 steps F fell by 0.60 eV, E0 ended at −1421.8824 eV, and the largest force ended at 0.055 eV/Å. The cell's moment is 1.00 μB. The relaxation and the second sampling of k took 84 min of wall time on 16 CPU cores.

Its atoms are F 1 to 47, Ga 48 to 55, Rh 56 to 63 and Tl 64 to 79. These are the relaxed atoms nearest to the defect, and any others that moved far or hold much spin, with the moments that VASP found in their spheres.

| Atom | From the defect (Å) | Offset x, y, z (Å) | Moved (Å) | Moment (μB) |
|---|---|---|---|---|
| F46 | 2.18 | −0.84 0.38 1.97 | 0.56 | 0.00 |
| Tl79 | 2.19 | −0.73 1.66 −1.22 | 0.42 | 0.01 |
| Ga55 | 2.19 | −1.23 −1.28 1.29 | 0.31 | 0.00 |
| F47 | 2.53 | −1.10 −2.27 −0.25 | 0.17 | 0.00 |
| F40 | 2.57 | 0.50 −1.80 1.76 | 0.12 | 0.00 |
| Rh58 | 2.62 | 2.14 1.24 −0.86 | 0.07 | −0.07 |
| F15 | 2.86 | 2.78 −0.52 0.42 | 0.16 | 0.00 |
| F39 | 2.91 | −2.80 −0.52 0.57 | 0.20 | 0.00 |
| F41 | 3.13 | 2.02 −0.13 −2.39 | 0.04 | 0.00 |
| Tl70 | 3.29 | 1.70 0.32 2.80 | 0.07 | 0.00 |
| Tl74 | 3.37 | 1.86 −2.75 −0.59 | 0.19 | 0.00 |
| F45 | 3.45 | −0.21 3.32 0.93 | 0.12 | 0.00 |
| F13 | 3.47 | 2.30 2.45 0.82 | 0.04 | 0.00 |
| Rh62 | 3.60 | −3.29 1.22 −0.80 | 0.06 | 0.07 |
| F43 | 4.02 | −2.15 −2.21 2.58 | 0.31 | 0.00 |
| Rh61 | 4.04 | 1.28 3.11 −2.24 | 0.06 | 0.56 |
| F24 | 5.12 | 4.37 −2.68 −0.08 | 0.32 | 0.00 |
| F19 | 5.47 | 5.46 −0.27 −0.16 | 0.35 | 0.00 |
| Rh57 | 5.70 | −4.28 3.05 −2.20 | 0.06 | 0.38 |

VASP's levels round the last filled one were these, in eV.

```
 spin component 1
 k-point     1 :       0.2300    0.2700    0.2920
  band No.  band energies     occupation
    352       3.3871      1.00000
    353       3.4575      1.00000
    354       3.5429      1.00000
    355       3.5973      1.00000
    356       3.6125      1.00000
    357       3.8403      1.00000
    358       4.5087      0.00000
    359       4.5412      0.00000
    360       4.7105      0.00000
    361       5.1544      0.00000
    362       5.2472      0.00000
    363       5.3023      0.00000
 spin component 2
 k-point     1 :       0.2300    0.2700    0.2920
  band No.  band energies     occupation
    351       3.3856      1.00000
    352       3.4587      1.00000
    353       3.4844      1.00000
    354       3.7221      1.00000
    355       3.7320      1.00000
    356       3.7666      1.00000
    357       4.5171      0.00000
    358       4.6598      0.00000
    359       4.7051      0.00000
    360       4.9094      0.00000
    361       5.1701      0.00000
    362       5.3064      0.00000
```

The mean potential at the atoms differs from the perfect cell's so that +0.020 eV is added to each, and the perfect cell's highest filled level, 3.460 eV, is taken away. The shares are from VASP's projections on the atoms.

| Spin | Band | Level (eV) | Filling | Atoms spanned | Largest shares |
|---|---|---|---|---|---|
| up | 354 | 0.10 | 1.00 | 3 | Rh62 48%, Rh57 30%, Rh61 10% |
| up | 355 | 0.16 | 1.00 | 2.3 | Rh58 53%, Rh61 40% |
| up | 356 | 0.17 | 1.00 | 2.3 | Rh62 54%, Rh57 39% |
| up | 357 | 0.40 | 1.00 | 5 | Rh57 26%, Rh61 26%, Rh62 24% |
| up | 358 | 1.07 | 0.00 | 10.6 | Rh56 16%, Rh60 15%, Rh63 12% |
| down | 354 | 0.28 | 1.00 | 3.1 | Rh61 40%, Rh58 38%, Rh62 8% |
| down | 355 | 0.29 | 1.00 | 2.9 | Rh62 44%, Rh57 38%, Rh61 6% |
| down | 356 | 0.33 | 1.00 | 4.4 | Rh62 27%, Rh58 25%, Rh61 22% |
| down | 357 | 1.08 | 0.00 | 6.2 | Rh56 25%, Rh60 20%, Rh59 19% |

E_defect − E_perfect = −1421.8824 − (−1429.0665) = 7.184 eV.

With the second sampling of k the same atoms gave this.

```
   1 F= -.14219279E+04 E0= -.14219279E+04  d E =-.122527E-14  mag=     1.0000
```

There the difference is −1421.9279 − (−1429.0803) = 7.152 eV. The error bar is √(0.032² + 0.007²), which is rounded to 0.03 eV.

Against the pure elements, with E_F = 0, E_f = 7.184 + (−2.857) = 4.33 ± 0.03 eV. It becomes 4.33 + (−2.35) = 1.98 eV when Tl-rich and 4.33 + (−2.31) = 2.02 eV when Tl-poor.

##### Charge −1

VASP printed this energy after each step of the relaxation, in eV, and then these last iterations.

```
   1 F= -.14161961E+04 E0= -.14161905E+04  d E =-.111300E-01  mag=     1.0771
   1 F= -.14169336E+04 E0= -.14169280E+04  d E =-.141693E+04  mag=     0.9247
   2 F= -.14169049E+04 E0= -.14168996E+04  d E =-.141690E+04  mag=     0.7115
   3 F= -.14171270E+04 E0= -.14171217E+04  d E =-.141713E+04  mag=     0.7204
   4 F= -.14171059E+04 E0= -.14171029E+04  d E =-.141711E+04  mag=     0.2577
   5 F= -.14172691E+04 E0= -.14172654E+04  d E =-.141727E+04  mag=     0.3599
   6 F= -.14170421E+04 E0= -.14170401E+04  d E =-.141704E+04  mag=     0.1419
   7 F= -.14173230E+04 E0= -.14173198E+04  d E =-.141732E+04  mag=     0.2897
   8 F= -.14171722E+04 E0= -.14171696E+04  d E =-.141717E+04  mag=     0.2099
   9 F= -.14173413E+04 E0= -.14173384E+04  d E =-.141734E+04  mag=     0.2492
  10 F= -.14173307E+04 E0= -.14173288E+04  d E =-.141733E+04  mag=     0.1360
  11 F= -.14173777E+04 E0= -.14173765E+04  d E =-.141738E+04  mag=     0.0749
  12 F= -.14173836E+04 E0= -.14173831E+04  d E =-.141738E+04  mag=     0.0298
  13 F= -.14174079E+04 E0= -.14174077E+04  d E =-.141741E+04  mag=     0.0074
  14 F= -.14174174E+04 E0= -.14174174E+04  d E =-.141742E+04  mag=     0.0000
  15 F= -.14174295E+04 E0= -.14174295E+04  d E =-.141743E+04  mag=     0.0000
  16 F= -.14174382E+04 E0= -.14174382E+04  d E =-.141744E+04  mag=     0.0000
  17 F= -.14174504E+04 E0= -.14174504E+04  d E =-.141745E+04  mag=     0.0000
  18 F= -.14174582E+04 E0= -.14174582E+04  d E =-.141746E+04  mag=     0.0000
  19 F= -.14174641E+04 E0= -.14174641E+04  d E =-.141746E+04  mag=     0.0000
  20 F= -.14172285E+04 E0= -.14172285E+04  d E =-.141723E+04  mag=    -0.0000
  21 F= -.14174726E+04 E0= -.14174726E+04  d E =-.141747E+04  mag=     0.0000
  22 F= -.14173875E+04 E0= -.14173875E+04  d E =-.141739E+04  mag=    -0.0000
  23 F= -.14174802E+04 E0= -.14174802E+04  d E =-.141748E+04  mag=     0.0000
  24 F= -.14174712E+04 E0= -.14174712E+04  d E =-.141747E+04  mag=     0.0000
  25 F= -.14174931E+04 E0= -.14174931E+04  d E =-.141749E+04  mag=     0.0000
  26 F= -.14174998E+04 E0= -.14174998E+04  d E =-.141750E+04  mag=    -0.0000
  27 F= -.14175057E+04 E0= -.14175057E+04  d E =-.141751E+04  mag=    -0.0000
  28 F= -.14175077E+04 E0= -.14175077E+04  d E =-.141751E+04  mag=     0.0000
  29 F= -.14173740E+04 E0= -.14173740E+04  d E =-.141737E+04  mag=     0.0000
  30 F= -.14175088E+04 E0= -.14175088E+04  d E =-.141751E+04  mag=     0.0000
  31 F= -.14174717E+04 E0= -.14174717E+04  d E =-.141747E+04  mag=     0.0000
  32 F= -.14175112E+04 E0= -.14175112E+04  d E =-.141751E+04  mag=     0.0000
  33 F= -.14175123E+04 E0= -.14175123E+04  d E =-.141751E+04  mag=     0.0000
  34 F= -.14175155E+04 E0= -.14175155E+04  d E =-.141752E+04  mag=     0.0000
  35 F= -.14174980E+04 E0= -.14174980E+04  d E =-.141750E+04  mag=    -0.0000
  36 F= -.14175165E+04 E0= -.14175165E+04  d E =-.141752E+04  mag=     0.0000
  37 F= -.14175136E+04 E0= -.14175136E+04  d E =-.141751E+04  mag=     0.0000
  38 F= -.14175182E+04 E0= -.14175182E+04  d E =-.141752E+04  mag=     0.0000
  39 F= -.14175105E+04 E0= -.14175105E+04  d E =-.141751E+04  mag=    -0.0000
  40 F= -.14175182E+04 E0= -.14175182E+04  d E =-.141752E+04  mag=    -0.0000
   1 F= -.14175187E+04 E0= -.14175187E+04  d E =-.284357E-32  mag=    -0.0000

       N       E                     dE             d eps       ncg     rms          rms(c)
DAV:   1    -0.141751865132E+04   -0.14175E+04   -0.13375E-05   756   0.575E-03    0.673E-03
DAV:   2    -0.141751865177E+04   -0.45272E-06   -0.31596E-06   748   0.461E-03    0.639E-03
DAV:   3    -0.141751865191E+04   -0.14150E-06   -0.18152E-06   744   0.227E-03
   1 F= -.14175187E+04 E0= -.14175187E+04  d E =-.284357E-32  mag=    -0.0000

  free  energy   TOTEN  =     -1417.51865191 eV
  energy  without entropy=    -1417.51865191  energy(sigma->0) =    -1417.51865191
```

It has 2 electrons more than the nominal charges would give. It started from the perfect crystal's positions, with the bonds round one or two ions bent to hold the extra charge, slightly shaken. In 42 steps F fell by 1.32 eV, E0 ended at −1417.5186 eV, and the largest force ended at 0.052 eV/Å. The cell's moment is 0.00 μB. The relaxation and the second sampling of k took 85 min of wall time on 16 CPU cores.

Its atoms are F 1 to 47, Ga 48 to 55, Rh 56 to 63 and Tl 64 to 79. These are the relaxed atoms nearest to the defect, and any others that moved far or hold much spin, with the moments that VASP found in their spheres.

| Atom | From the defect (Å) | Offset x, y, z (Å) | Moved (Å) | Moment (μB) |
|---|---|---|---|---|
| F46 | 1.89 | −0.66 0.55 1.68 | 0.96 | 0.00 |
| Ga55 | 2.10 | −1.14 −1.18 1.30 | 0.18 | 0.00 |
| Tl79 | 2.20 | −0.77 1.68 −1.20 | 0.38 | 0.01 |
| F40 | 2.53 | 0.60 −1.73 1.75 | 0.13 | 0.00 |
| F47 | 2.55 | −1.08 −2.31 −0.15 | 0.17 | 0.00 |
| Rh58 | 2.58 | 2.10 1.23 −0.84 | 0.09 | −0.05 |
| F39 | 2.88 | −2.77 −0.54 0.61 | 0.17 | 0.00 |
| F15 | 2.90 | 2.83 −0.51 0.39 | 0.12 | 0.00 |
| F41 | 3.06 | 1.94 −0.15 −2.36 | 0.10 | 0.00 |
| Tl70 | 3.31 | 1.77 0.35 2.78 | 0.17 | 0.00 |
| Tl74 | 3.37 | 1.87 −2.75 −0.54 | 0.16 | 0.00 |
| F13 | 3.45 | 2.28 2.45 0.83 | 0.07 | 0.00 |
| F45 | 3.47 | −0.23 3.34 0.92 | 0.17 | 0.00 |
| Rh62 | 3.59 | −3.30 1.17 −0.80 | 0.08 | 0.03 |
| F43 | 3.86 | −1.92 −1.81 2.82 | 0.73 | 0.00 |
| Rh61 | 4.01 | 1.24 3.10 −2.23 | 0.06 | 0.51 |
| F20 | 4.69 | 3.46 −1.98 2.48 | 0.34 | 0.00 |
| Rh63 | 4.83 | 1.28 −3.45 3.13 | 0.03 | 0.12 |
| F23 | 5.13 | 4.62 0.41 2.19 | 0.38 | 0.00 |
| F24 | 5.14 | 4.37 −2.71 0.03 | 0.36 | 0.00 |
| F19 | 5.50 | 5.48 −0.35 −0.28 | 0.45 | 0.00 |
| Rh57 | 5.67 | −4.29 3.00 −2.18 | 0.08 | 0.42 |
| Rh59 | 6.28 | −4.21 −3.42 3.16 | 0.09 | −0.29 |
| Rh60 | 6.99 | 1.61 5.07 4.54 | 0.04 | −0.10 |
| Rh56 | 7.32 | 2.21 −5.32 4.51 | 0.03 | −0.67 |

VASP's levels round the last filled one were these, in eV.

```
 spin component 1
 k-point     1 :       0.2300    0.2700    0.2920
  band No.  band energies     occupation
    352       3.6066      1.00000
    353       3.7181      1.00000
    354       3.8112      1.00000
    355       3.8285      1.00000
    356       3.8515      1.00000
    357       3.8633      1.00000
    358       4.5230      0.00000
    359       4.7685      0.00000
    360       5.2286      0.00000
    361       5.2842      0.00000
    362       5.3338      0.00000
    363       5.5004      0.00000
 spin component 2
 k-point     1 :       0.2300    0.2700    0.2920
  band No.  band energies     occupation
    352       3.6828      1.00000
    353       3.7003      1.00000
    354       3.7230      1.00000
    355       3.7321      1.00000
    356       3.7453      1.00000
    357       4.1765      1.00000
    358       4.6517      0.00000
    359       4.6858      0.00000
    360       4.9191      0.00000
    361       5.2405      0.00000
    362       5.3997      0.00000
    363       5.4628      0.00000
```

The mean potential at the atoms differs from the perfect cell's so that −0.013 eV is added to each, and the perfect cell's highest filled level, 3.460 eV, is taken away. The shares are from VASP's projections on the atoms.

| Spin | Band | Level (eV) | Filling | Atoms spanned | Largest shares |
|---|---|---|---|---|---|
| up | 352 | 0.13 | 1.00 | 2.3 | Rh62 53%, Rh57 39% |
| up | 353 | 0.25 | 1.00 | 3.9 | Rh63 33%, Rh56 32%, Rh59 20% |
| up | 354 | 0.34 | 1.00 | 2.8 | Rh56 47%, Rh63 36%, Rh59 6% |
| up | 355 | 0.36 | 1.00 | 2.6 | Rh59 53%, Rh60 32%, Rh56 3% |
| up | 356 | 0.38 | 1.00 | 8.6 | Rh57 19%, Rh61 17%, Rh62 15% |
| up | 357 | 0.39 | 1.00 | 4.5 | Rh59 39%, Rh60 23%, Rh56 9% |
| up | 358 | 1.05 | 0.00 | 6.3 | Rh58 22%, Rh62 21%, Rh57 20% |
| down | 352 | 0.21 | 1.00 | 4.5 | Rh59 36%, Rh60 24%, Rh61 12% |
| down | 353 | 0.23 | 1.00 | 5.6 | Rh58 26%, Rh61 26%, Rh59 11% |
| down | 354 | 0.25 | 1.00 | 2.7 | Rh59 53%, Rh60 30%, Rh56 4% |
| down | 355 | 0.26 | 1.00 | 5.9 | Rh62 25%, Rh57 21%, Rh58 17% |
| down | 356 | 0.27 | 1.00 | 3.9 | Rh62 36%, Rh57 31%, Rh58 12% |
| down | 357 | 0.70 | 1.00 | 4.1 | Rh56 37%, Rh59 30%, Rh60 9% |
| down | 358 | 1.18 | 0.00 | 6.2 | Rh61 28%, Rh57 24%, Rh62 10% |

An extra carrier sits on Rh56, 7.3 Å away, so this state is a polaron at a distance from the defect, and a nearer ion might bind it more strongly.

VASP's potentials at the atoms were these, in eV.

```
       1 -80.9021       2 -81.0538       3 -80.5621       4 -80.4792       5 -81.2594
       6 -81.3583       7 -80.0949       8 -80.1628       9 -80.2914      10 -80.1950
      11 -80.5116      12 -80.5419      13 -81.1676      14 -81.0092      15 -80.7182
      16 -80.7102      17 -80.8994      18 -80.9345      19 -80.1767      20 -80.1301
      21 -80.2458      22 -80.3144      23 -80.3352      24 -80.2462      25 -81.1448
      26 -81.1153      27 -80.3757      28 -80.4783      29 -81.4177      30 -81.4232
      31 -80.0072      32 -79.9809      33 -80.2508      34 -80.3414      35 -80.5082
      36 -80.4220      37 -81.0997      38 -81.1434      39 -81.0017      40 -81.0098
      41 -80.9621      42 -80.8229      43 -80.7970      44 -80.3450      45 -80.3956
      46 -80.7773      47 -80.7508      48 -71.2784      49 -71.0643      50 -71.4257
      51 -71.1113      52 -71.2522      53 -71.0344      54 -71.4787      55 -71.7149
      56 -72.9350      57 -73.3082      58 -73.2291      59 -72.7937      60 -73.3513
      61 -73.2964      62 -73.1105      63 -73.1996      64 -91.2588      65 -91.2019
      66 -91.1837      67 -90.8525      68 -91.1086      69 -91.1070      70 -91.1711
      71 -91.1652      72 -91.3108      73 -91.3628      74 -91.1701      75 -91.2561
      76 -91.1079      77 -91.0956      78 -91.1771      79 -91.2314
```

The point-charge model gives +0.136 eV for the images. Beyond 5.55 Å the 33 far atoms' potentials differ from the model's by −0.156 V, with a scatter of 0.194 V. So E_corr = 0.136 − (−1)(−0.156) = −0.020 eV.

E_defect − E_perfect = −1417.5186 − (−1429.0665) = 11.548 eV.

With the second sampling of k the same atoms gave this.

```
   1 F= -.14175761E+04 E0= -.14175761E+04  d E =-.209066E-32  mag=    -0.0000
```

There the difference is −1417.5761 − (−1429.0803) = 11.504 eV. The error bar is √(0.044² + 0.194² + 0.006²), which is rounded to 0.20 eV.

Against the pure elements, with E_F = 0, E_f = 11.548 + (−0.020) + (−2.857) + (−1)(2.542) = 6.13 ± 0.20 eV. It becomes 6.13 + (−2.35) = 3.78 eV when Tl-rich and 6.13 + (−2.31) = 3.82 eV when Tl-poor.

##### Its transition levels

Its lowest states cross where E_F = (4.33 − (2.90))/1 = 1.43 eV, from +1 to 0 and E_F = (6.13 − (4.33))/1 = 1.80 eV, from 0 to −1.

#### The F interstitial, from void 5

##### Charge +1

VASP printed this energy after each step of the relaxation, in eV, and then these last iterations.

```
   1 F= -.14335926E+04 E0= -.14335873E+04  d E =-.107469E-01  mag=     2.0000
   1 F= -.14363581E+04 E0= -.14363525E+04  d E =-.143636E+04  mag=     2.0000
   2 F= -.14367446E+04 E0= -.14367382E+04  d E =-.143674E+04  mag=     2.0000
   3 F= -.14368674E+04 E0= -.14368617E+04  d E =-.143687E+04  mag=     2.0000
   4 F= -.14355821E+04 E0= -.14355767E+04  d E =-.143558E+04  mag=     2.0000
   5 F= -.14370837E+04 E0= -.14370782E+04  d E =-.143708E+04  mag=     2.0000
   6 F= -.14370922E+04 E0= -.14370868E+04  d E =-.143709E+04  mag=     2.0000
   7 F= -.14372356E+04 E0= -.14372304E+04  d E =-.143724E+04  mag=     2.0000
   8 F= -.14371998E+04 E0= -.14371944E+04  d E =-.143720E+04  mag=     2.0000
   9 F= -.14372961E+04 E0= -.14372909E+04  d E =-.143730E+04  mag=     2.0000
  10 F= -.14372415E+04 E0= -.14372362E+04  d E =-.143724E+04  mag=     2.0000
  11 F= -.14373165E+04 E0= -.14373115E+04  d E =-.143732E+04  mag=     2.0000
  12 F= -.14373015E+04 E0= -.14372967E+04  d E =-.143730E+04  mag=     2.0000
  13 F= -.14373109E+04 E0= -.14373061E+04  d E =-.143731E+04  mag=     2.0000
  14 F= -.14372241E+04 E0= -.14372206E+04  d E =-.143722E+04  mag=     2.0000
  15 F= -.14373238E+04 E0= -.14373200E+04  d E =-.143732E+04  mag=     2.0000
  16 F= -.14372786E+04 E0= -.14372766E+04  d E =-.143728E+04  mag=     2.0000
  17 F= -.14373420E+04 E0= -.14373388E+04  d E =-.143734E+04  mag=     2.0000
  18 F= -.14373269E+04 E0= -.14373254E+04  d E =-.143733E+04  mag=     2.0000
  19 F= -.14373510E+04 E0= -.14373494E+04  d E =-.143735E+04  mag=     1.9998
  20 F= -.14373246E+04 E0= -.14373239E+04  d E =-.143732E+04  mag=     1.9659
  21 F= -.14373676E+04 E0= -.14373671E+04  d E =-.143737E+04  mag=     1.9750
  22 F= -.14373678E+04 E0= -.14373678E+04  d E =-.143737E+04  mag=     2.0000
  23 F= -.14373838E+04 E0= -.14373835E+04  d E =-.143738E+04  mag=     1.9848
  24 F= -.14373920E+04 E0= -.14373918E+04  d E =-.143739E+04  mag=     1.9911
  25 F= -.14374075E+04 E0= -.14374074E+04  d E =-.143741E+04  mag=     1.9982
  26 F= -.14374118E+04 E0= -.14374118E+04  d E =-.143741E+04  mag=     1.9997
  27 F= -.14374221E+04 E0= -.14374221E+04  d E =-.143742E+04  mag=     2.0000
  28 F= -.14374307E+04 E0= -.14374307E+04  d E =-.143743E+04  mag=     1.9995
  29 F= -.14374387E+04 E0= -.14374387E+04  d E =-.143744E+04  mag=     2.0000
  30 F= -.14374474E+04 E0= -.14374474E+04  d E =-.143745E+04  mag=     1.9997
  31 F= -.14374533E+04 E0= -.14374533E+04  d E =-.143745E+04  mag=     1.9999
  32 F= -.14374566E+04 E0= -.14374566E+04  d E =-.143746E+04  mag=     1.9997
  33 F= -.14374632E+04 E0= -.14374632E+04  d E =-.143746E+04  mag=     1.9994
  34 F= -.14374605E+04 E0= -.14374605E+04  d E =-.143746E+04  mag=     1.9999
  35 F= -.14374604E+04 E0= -.14374604E+04  d E =-.143746E+04  mag=     1.9975
  36 F= -.14374529E+04 E0= -.14374527E+04  d E =-.143745E+04  mag=     1.9944
  37 F= -.14374616E+04 E0= -.14374616E+04  d E =-.143746E+04  mag=     1.9991
  38 F= -.14374276E+04 E0= -.14374276E+04  d E =-.143743E+04  mag=     2.0000
  39 F= -.14374671E+04 E0= -.14374671E+04  d E =-.143747E+04  mag=     1.9994
  40 F= -.14374678E+04 E0= -.14374678E+04  d E =-.143747E+04  mag=     1.9999
   1 F= -.14374682E+04 E0= -.14374682E+04  d E =-.888942E-05  mag=     1.9999

       N       E                     dE             d eps       ncg     rms          rms(c)
DAV:   1    -0.143746820193E+04   -0.14375E+04   -0.23162E-05   800   0.856E-03    0.178E-02
DAV:   2    -0.143746820148E+04    0.44814E-06   -0.43143E-06   800   0.430E-03    0.161E-02
DAV:   3    -0.143746820135E+04    0.12903E-06   -0.15066E-06   752   0.285E-03
   1 F= -.14374682E+04 E0= -.14374682E+04  d E =-.888942E-05  mag=     1.9999

  free  energy   TOTEN  =     -1437.46820135 eV
  energy  without entropy=    -1437.46819246  energy(sigma->0) =    -1437.46819690
```

It has 2 holes more than the nominal charges would give. It started from PET-MAD's structure, with the bonds round one or two ions bent to hold the extra charge, slightly shaken. In 42 steps F fell by 3.88 eV, E0 ended at −1437.4682 eV, and the largest force ended at 0.110 eV/Å. The cell's moment is 2.00 μB. The relaxation and the second sampling of k took 207 min of wall time on 16 CPU cores.

Its atoms are F 1 to 49, Ga 50 to 57, Rh 58 to 65 and Tl 66 to 81. These are the relaxed atoms nearest to the defect, and any others that moved far or hold much spin, with the moments that VASP found in their spheres.

| Atom | From the defect (Å) | Offset x, y, z (Å) | Moved (Å) | Moment (μB) |
|---|---|---|---|---|
| F49 (the defect's) | 0.00 | 0.00 0.00 0.00 |  | 0.00 |
| Tl77 | 2.22 | −0.21 −2.15 −0.50 | 0.28 | −0.01 |
| Tl79 | 2.36 | −0.92 1.86 1.13 | 0.28 | 0.00 |
| F44 | 2.70 | −1.21 −0.63 −2.33 | 0.39 | 0.00 |
| F34 | 2.71 | 0.78 −1.83 1.84 | 0.25 | 0.00 |
| F18 | 2.71 | 2.66 −0.37 0.38 | 0.27 | 0.00 |
| F47 | 2.80 | −0.06 2.00 −1.96 | 0.17 | 0.00 |
| F26 | 2.91 | 1.14 0.71 2.58 | 0.09 | 0.01 |
| F40 | 2.92 | 1.51 −0.16 −2.50 | 0.17 | 0.01 |
| Rh65 | 3.14 | 2.39 −1.67 −1.19 | 0.12 | 0.70 |
| F42 | 3.19 | −3.16 −0.33 0.36 | 0.04 | 0.00 |
| F33 | 3.24 | −1.80 0.04 2.69 | 0.07 | 0.00 |
| Ga50 | 3.27 | 2.26 −0.82 2.21 | 0.09 | 0.00 |
| Ga57 | 3.31 | −0.07 0.63 −3.25 | 0.11 | 0.00 |
| Rh58 | 4.71 | 3.15 −3.49 0.22 | 0.09 | 0.42 |
| Rh63 | 4.76 | 1.18 1.85 4.22 | 0.11 | 0.58 |
| Rh60 | 5.97 | 2.08 0.10 5.60 | 0.02 | 0.66 |
| Rh64 | 6.40 | −2.39 3.01 −5.12 | 0.02 | −0.10 |

VASP's levels round the last filled one were these, in eV.

```
 spin component 1
 k-point     1 :       0.2300    0.2700    0.2920
  band No.  band energies     occupation
    359       2.6318      1.00000
    360       2.7817      1.00000
    361       3.1307      1.00000
    362       3.1892      1.00000
    363       3.2391      1.00000
    364       3.3039      0.99992
    365       4.0811      0.00000
    366       4.1395      0.00000
    367       4.3430      0.00000
    368       4.4258      0.00000
    369       4.5404      0.00000
    370       4.6358      0.00000
 spin component 2
 k-point     1 :       0.2300    0.2700    0.2920
  band No.  band energies     occupation
    357       2.9402      1.00000
    358       3.0837      1.00000
    359       3.1125      1.00000
    360       3.1468      1.00000
    361       3.2127      1.00000
    362       3.2556      1.00000
    363       3.4108      0.00008
    364       3.7542      0.00000
    365       4.2018      0.00000
    366       4.2698      0.00000
    367       4.4358      0.00000
    368       4.5234      0.00000
```

The mean potential at the atoms differs from the perfect cell's so that +0.037 eV is added to each, and the perfect cell's highest filled level, 3.460 eV, is taken away. The shares are from VASP's projections on the atoms.

| Spin | Band | Level (eV) | Filling | Atoms spanned | Largest shares |
|---|---|---|---|---|---|
| up | 364 | −0.12 | 1.00 | 2.5 | Rh64 49%, Rh59 40% |
| up | 365 | 0.66 | 0.00 | 9.1 | Rh61 19%, Rh58 18%, Rh64 13% |
| up | 366 | 0.72 | 0.00 | 8.9 | Rh64 21%, Rh63 19%, Rh61 11% |
| up | 367 | 0.92 | 0.00 | 7.2 | Rh59 29%, Rh60 17%, Rh62 10% |
| down | 362 | −0.17 | 1.00 | 2.9 | Rh64 45%, Rh59 38%, Rh61 5% |
| down | 363 | −0.01 | 0.00 | 2.4 | Rh60 50%, Rh63 42% |
| down | 364 | 0.33 | 0.00 | 2.4 | Rh65 56%, Rh58 32%, Rh61 4% |
| down | 365 | 0.78 | 0.00 | 8 | Rh58 23%, Rh62 19%, Rh61 15% |
| down | 366 | 0.85 | 0.00 | 6.6 | Rh63 30%, Rh64 20%, Rh59 10% |

An extra carrier sits on Rh60, 6.0 Å away, so this state is a polaron at a distance from the defect, and a nearer ion might bind it more strongly.

VASP's potentials at the atoms were these, in eV.

```
       1 -81.1969       2 -81.1381       3 -80.5800       4 -80.3974       5 -81.4933
       6 -81.4538       7 -79.9333       8 -79.8633       9 -80.3063      10 -80.2687
      11 -80.3287      12 -80.4236      13 -81.4354      14 -81.2900      15 -80.9292
      16 -80.7382      17 -80.9269      18 -81.0304      19 -80.1737      20 -80.0670
      21 -80.3681      22 -80.3553      23 -80.0690      24 -80.1178      25 -81.1396
      26 -81.4200      27 -80.5990      28 -80.5878      29 -81.4619      30 -81.6531
      31 -79.8912      32 -79.9803      33 -80.2335      34 -80.2845      35 -80.3618
      36 -80.3486      37 -81.1948      38 -81.2299      39 -80.7066      40 -80.8289
      41 -81.2752      42 -80.9395      43 -79.9509      44 -79.8962      45 -80.2413
      46 -80.3634      47 -80.0210      48 -80.0712      49 -78.6171      50 -71.4105
      51 -70.9756      52 -71.4904      53 -71.0407      54 -71.2789      55 -70.9693
      56 -71.5361      57 -70.9819      58 -74.4931      59 -73.8928      60 -74.6206
      61 -73.7491      62 -73.9255      63 -74.7287      64 -73.7355      65 -74.2872
      66 -91.0511      67 -91.1529      68 -90.8178      69 -91.5465      70 -90.9145
      71 -90.9018      72 -90.8710      73 -91.4340      74 -91.1382      75 -91.1160
      76 -90.9412      77 -91.0509      78 -90.8508      79 -90.4108      80 -90.8941
      81 -91.4645
```

The point-charge model gives +0.136 eV for the images. Beyond 5.55 Å the 34 far atoms' potentials differ from the model's by +0.102 V, with a scatter of 0.229 V. So E_corr = 0.136 − (+1)(0.102) = +0.034 eV.

E_defect − E_perfect = −1437.4682 − (−1429.0665) = −8.402 eV.

With the second sampling of k the same atoms gave this.

```
   1 F= -.14374966E+04 E0= -.14374966E+04  d E =-.705804E-09  mag=     2.0000
```

There the difference is −1437.4966 − (−1429.0803) = −8.416 eV. The error bar is √(0.015² + 0.229² + 0.006²), which is rounded to 0.23 eV.

Against the pure elements, with E_F = 0, E_f = −8.402 + (0.034) − (−2.857) + (+1)(2.542) = −2.97 ± 0.23 eV. It becomes −2.97 − (−2.35) = −0.62 eV when Tl-rich and −2.97 − (−2.31) = −0.66 eV when Tl-poor.

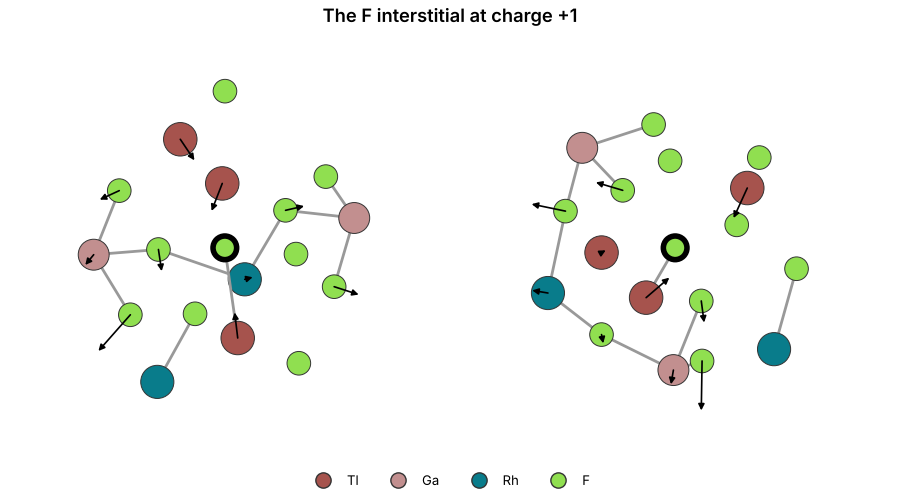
The relaxed atoms within 3.9 Å of the F interstitial at charge +1, in two views. The defect's own atom has a thick black ring. An arrow starts at an atom's new place and shows the move that brought it there, 3 times enlarged, where that is over 0.1 Å.

##### Charge 0

VASP printed this energy after each step of the relaxation, in eV, and then these last iterations.

```
   1 F= -.14303132E+04 E0= -.14303132E+04  d E =-.104670E-08  mag=     1.0000
   1 F= -.14330432E+04 E0= -.14330432E+04  d E =-.143304E+04  mag=     1.0000
   2 F= -.14334703E+04 E0= -.14334703E+04  d E =-.143347E+04  mag=     1.0000
   3 F= -.14335889E+04 E0= -.14335889E+04  d E =-.143359E+04  mag=     1.0000
   4 F= -.14335897E+04 E0= -.14335893E+04  d E =-.143359E+04  mag=     0.9914
   5 F= -.14337401E+04 E0= -.14337401E+04  d E =-.143374E+04  mag=     1.0000
   6 F= -.14338340E+04 E0= -.14338340E+04  d E =-.143383E+04  mag=     1.0000
   7 F= -.14338717E+04 E0= -.14338717E+04  d E =-.143387E+04  mag=     1.0000
   8 F= -.14339071E+04 E0= -.14339071E+04  d E =-.143391E+04  mag=     1.0000
   9 F= -.14339051E+04 E0= -.14339051E+04  d E =-.143391E+04  mag=     1.0000
  10 F= -.14339381E+04 E0= -.14339381E+04  d E =-.143394E+04  mag=     1.0000
  11 F= -.14339418E+04 E0= -.14339418E+04  d E =-.143394E+04  mag=     1.0000
  12 F= -.14339567E+04 E0= -.14339567E+04  d E =-.143396E+04  mag=     0.9999
  13 F= -.14339653E+04 E0= -.14339652E+04  d E =-.143397E+04  mag=     0.9982
  14 F= -.14339809E+04 E0= -.14339809E+04  d E =-.143398E+04  mag=     1.0000
  15 F= -.14339875E+04 E0= -.14339875E+04  d E =-.143399E+04  mag=     1.0000
  16 F= -.14339979E+04 E0= -.14339979E+04  d E =-.143400E+04  mag=     1.0000
  17 F= -.14340028E+04 E0= -.14340028E+04  d E =-.143400E+04  mag=     1.0000
  18 F= -.14340156E+04 E0= -.14340156E+04  d E =-.143402E+04  mag=     1.0000
  19 F= -.14340117E+04 E0= -.14340117E+04  d E =-.143401E+04  mag=     1.0000
  20 F= -.14340223E+04 E0= -.14340223E+04  d E =-.143402E+04  mag=     1.0000
  21 F= -.14340202E+04 E0= -.14340202E+04  d E =-.143402E+04  mag=     1.0000
  22 F= -.14340287E+04 E0= -.14340287E+04  d E =-.143403E+04  mag=     1.0000
  23 F= -.14340052E+04 E0= -.14340052E+04  d E =-.143401E+04  mag=     1.0000
  24 F= -.14340308E+04 E0= -.14340308E+04  d E =-.143403E+04  mag=     1.0000
  25 F= -.14340302E+04 E0= -.14340302E+04  d E =-.143403E+04  mag=     1.0000
  26 F= -.14340325E+04 E0= -.14340325E+04  d E =-.143403E+04  mag=     1.0000
  27 F= -.14340161E+04 E0= -.14340161E+04  d E =-.143402E+04  mag=     1.0000
  28 F= -.14340330E+04 E0= -.14340330E+04  d E =-.143403E+04  mag=     1.0000
  29 F= -.14338466E+04 E0= -.14338466E+04  d E =-.143385E+04  mag=     1.0000
   1 F= -.14340336E+04 E0= -.14340336E+04  d E =-.110977E-10  mag=     1.0000

       N       E                     dE             d eps       ncg     rms          rms(c)
DAV:   1    -0.143403358159E+04   -0.14340E+04   -0.64009E-04   808   0.543E-02    0.801E-02
DAV:   2    -0.143403359203E+04   -0.10434E-04   -0.11083E-04   800   0.263E-02    0.721E-02
DAV:   3    -0.143403358967E+04    0.23541E-05   -0.42423E-05   800   0.166E-02
   1 F= -.14340336E+04 E0= -.14340336E+04  d E =-.110977E-10  mag=     1.0000

  free  energy   TOTEN  =     -1434.03358967 eV
  energy  without entropy=    -1434.03358967  energy(sigma->0) =    -1434.03358967
```

It has 1 hole more than the nominal charges would give. It started from PET-MAD's structure, with the bonds round one or two ions bent to hold the extra charge, slightly shaken. In 31 steps F fell by 3.72 eV, E0 ended at −1434.0336 eV, and the largest force ended at 0.061 eV/Å. The cell's moment is 1.00 μB. The relaxation and the second sampling of k took 186 min of wall time on 16 CPU cores.

Its atoms are F 1 to 49, Ga 50 to 57, Rh 58 to 65 and Tl 66 to 81. These are the relaxed atoms nearest to the defect, and any others that moved far or hold much spin, with the moments that VASP found in their spheres.

| Atom | From the defect (Å) | Offset x, y, z (Å) | Moved (Å) | Moment (μB) |
|---|---|---|---|---|
| F49 (the defect's) | 0.00 | 0.00 0.00 0.00 |  | 0.00 |
| Tl77 | 2.22 | −0.17 −2.16 −0.48 | 0.29 | −0.01 |
| Tl79 | 2.36 | −0.85 1.86 1.19 | 0.23 | 0.00 |
| F44 | 2.69 | −1.18 −0.64 −2.33 | 0.40 | 0.00 |
| F34 | 2.73 | 0.82 −1.85 1.83 | 0.24 | 0.00 |
| F18 | 2.74 | 2.68 −0.39 0.39 | 0.26 | 0.00 |
| F47 | 2.79 | −0.02 1.99 −1.96 | 0.18 | 0.00 |
| F26 | 2.90 | 1.20 0.71 2.54 | 0.08 | 0.00 |
| F40 | 2.92 | 1.53 −0.18 −2.48 | 0.17 | 0.01 |
| Rh65 | 3.17 | 2.42 −1.70 −1.17 | 0.12 | 0.70 |
| F42 | 3.18 | −3.14 −0.34 0.38 | 0.04 | 0.00 |
| F33 | 3.21 | −1.77 0.03 2.68 | 0.04 | 0.00 |
| Ga57 | 3.30 | −0.03 0.61 −3.25 | 0.13 | 0.00 |
| Ga50 | 3.32 | 2.30 −0.83 2.25 | 0.09 | 0.00 |
| Rh58 | 4.75 | 3.19 −3.51 0.22 | 0.08 | 0.40 |

VASP's levels round the last filled one were these, in eV.

```
 spin component 1
 k-point     1 :       0.2300    0.2700    0.2920
  band No.  band energies     occupation
    359       3.1046      1.00000
    360       3.2311      1.00000
    361       3.3950      1.00000
    362       3.4742      1.00000
    363       3.4938      1.00000
    364       3.5095      1.00000
    365       4.0850      0.00000
    366       4.4055      0.00000
    367       4.5572      0.00000
    368       4.6341      0.00000
    369       4.7727      0.00000
    370       5.1099      0.00000
 spin component 2
 k-point     1 :       0.2300    0.2700    0.2920
  band No.  band energies     occupation
    358       3.0891      1.00000
    359       3.2058      1.00000
    360       3.3955      1.00000
    361       3.4747      1.00000
    362       3.4939      1.00000
    363       3.5098      1.00000
    364       3.6937      0.00000
    365       4.1994      0.00000
    366       4.4847      0.00000
    367       4.5765      0.00000
    368       4.7738      0.00000
    369       5.0218      0.00000
```

The mean potential at the atoms differs from the perfect cell's so that +0.001 eV is added to each, and the perfect cell's highest filled level, 3.460 eV, is taken away. The shares are from VASP's projections on the atoms.

| Spin | Band | Level (eV) | Filling | Atoms spanned | Largest shares |
|---|---|---|---|---|---|
| up | 364 | 0.05 | 1.00 | 2.6 | Rh60 48%, Rh63 40%, Rh64 3% |
| up | 365 | 0.63 | 0.00 | 4.8 | Rh61 31%, Rh58 30%, Rh62 11% |
| down | 363 | 0.05 | 1.00 | 2.5 | Rh60 48%, Rh63 40%, Rh64 3% |
| down | 364 | 0.23 | 0.00 | 2.3 | Rh65 56%, Rh58 33%, Rh61 4% |
| down | 365 | 0.74 | 0.00 | 5.8 | Rh58 29%, Rh61 20%, Rh62 19% |

E_defect − E_perfect = −1434.0336 − (−1429.0665) = −4.967 eV.

With the second sampling of k the same atoms gave this.

```
   1 F= -.14340598E+04 E0= -.14340598E+04  d E =-.448750E-11  mag=     1.0000
```

There the difference is −1434.0598 − (−1429.0803) = −4.979 eV. The error bar is √(0.012² + 0.005²), which is rounded to 0.02 eV.

Against the pure elements, with E_F = 0, E_f = −4.967 − (−2.857) = −2.11 ± 0.02 eV. It becomes −2.11 − (−2.35) = 0.24 eV when Tl-rich and −2.11 − (−2.31) = 0.19 eV when Tl-poor.

##### Charge −1

VASP printed this energy after each step of the relaxation, in eV, and then these last iterations.

```
   1 F= -.14302940E+04 E0= -.14302940E+04  d E =-.135993E-17
   1 F= -.14303525E+04 E0= -.14303525E+04  d E =-.143035E+04
   2 F= -.14303822E+04 E0= -.14303822E+04  d E =-.143038E+04
   3 F= -.14304273E+04 E0= -.14304273E+04  d E =-.143043E+04
   4 F= -.14304373E+04 E0= -.14304373E+04  d E =-.143044E+04
   5 F= -.14304351E+04 E0= -.14304351E+04  d E =-.143044E+04
   6 F= -.14304588E+04 E0= -.14304588E+04  d E =-.143046E+04
   7 F= -.14304536E+04 E0= -.14304536E+04  d E =-.143045E+04
   8 F= -.14304676E+04 E0= -.14304676E+04  d E =-.143047E+04
   9 F= -.14304649E+04 E0= -.14304649E+04  d E =-.143046E+04
  10 F= -.14304706E+04 E0= -.14304706E+04  d E =-.143047E+04
  11 F= -.14304701E+04 E0= -.14304701E+04  d E =-.143047E+04
  12 F= -.14304719E+04 E0= -.14304719E+04  d E =-.143047E+04
  13 F= -.14304716E+04 E0= -.14304716E+04  d E =-.143047E+04
  14 F= -.14304736E+04 E0= -.14304736E+04  d E =-.143047E+04
  15 F= -.14304720E+04 E0= -.14304720E+04  d E =-.143047E+04
  16 F= -.14304741E+04 E0= -.14304741E+04  d E =-.143047E+04
  17 F= -.14304718E+04 E0= -.14304718E+04  d E =-.143047E+04
   1 F= -.14304745E+04 E0= -.14304745E+04  d E =-.123712E-29

       N       E                     dE             d eps       ncg     rms          rms(c)
...
DAV:   6    -0.143047594027E+04    0.22807E-02   -0.92738E-03   840   0.284E-01    0.294E-01
DAV:   7    -0.143047519018E+04    0.75009E-03   -0.13251E-02   736   0.321E-01    0.191E-01
DAV:   8    -0.143047512236E+04    0.67821E-04   -0.39311E-03   920   0.167E-01    0.169E-01
DAV:   9    -0.143047468250E+04    0.43986E-03   -0.90122E-04   616   0.108E-01    0.104E-01
DAV:  10    -0.143047452264E+04    0.15986E-03   -0.32662E-03   816   0.180E-01    0.597E-02
DAV:  11    -0.143047452717E+04   -0.45236E-05   -0.67066E-04   592   0.695E-02
   1 F= -.14304745E+04 E0= -.14304745E+04  d E =-.123712E-29

  free  energy   TOTEN  =     -1430.47452717 eV
  energy  without entropy=    -1430.47452717  energy(sigma->0) =    -1430.47452717
```

At this charge every ion could keep its nominal one. It started from PET-MAD's structure, slightly shaken. In 19 steps F fell by 0.18 eV, E0 ended at −1430.4745 eV, and the largest force ended at 0.038 eV/Å. Its electrons are even in number, and this run had no unpaired spins. The relaxation and the second sampling of k took 16 min of wall time on 16 CPU cores.

Its atoms are F 1 to 49, Ga 50 to 57, Rh 58 to 65 and Tl 66 to 81. These are the relaxed atoms nearest to the defect, and any others that moved far.

| Atom | From the defect (Å) | Offset x, y, z (Å) | Moved (Å) |
|---|---|---|---|
| F49 (the defect's) | 0.00 | 0.00 0.00 0.00 |  |
| Tl77 | 2.26 | 0.20 −2.18 −0.54 | 0.20 |
| Tl79 | 2.32 | −0.52 1.93 1.19 | 0.21 |
| F44 | 2.69 | −0.78 −0.62 −2.50 | 0.53 |
| F34 | 2.78 | 1.12 −1.77 1.83 | 0.20 |
| F47 | 2.86 | 0.34 2.03 −1.98 | 0.19 |
| F18 | 2.92 | 2.88 −0.30 0.36 | 0.11 |
| F42 | 2.92 | −2.89 −0.23 0.36 | 0.12 |
| F26 | 3.05 | 1.50 0.76 2.54 | 0.06 |
| F33 | 3.07 | −1.49 0.15 2.68 | 0.06 |
| F40 | 3.22 | 1.92 −0.06 −2.59 | 0.14 |
| Rh65 | 3.33 | 2.65 −1.64 −1.20 | 0.03 |
| Ga57 | 3.41 | 0.34 0.69 −3.32 | 0.17 |
| Ga50 | 3.51 | 2.61 −0.77 2.21 | 0.07 |
| F48 | 4.85 | 0.38 −0.51 −4.81 | 0.33 |

VASP's levels round the last filled one were these, in eV.

```
 k-point     1 :       0.2300    0.2700    0.2920
  band No.  band energies     occupation
    359       3.4171      2.00000
    360       3.4340      2.00000
    361       3.4417      2.00000
    362       3.4950      2.00000
    363       3.5152      2.00000
    364       3.5448      2.00000
    365       4.5286      0.00000
    366       4.5969      0.00000
    367       4.7206      0.00000
    368       4.8409      0.00000
    369       5.2257      0.00000
    370       5.2861      0.00000
```

The mean potential at the atoms differs from the perfect cell's so that −0.022 eV is added to each, and the perfect cell's highest filled level, 3.460 eV, is taken away. The shares are from VASP's projections on the atoms.

| Band | Level (eV) | Filling | Atoms spanned | Largest shares |
|---|---|---|---|---|
| 364 | 0.06 | 1.00 | 2.4 | Rh65 54%, Rh58 37% |
| 365 | 1.05 | 0.00 | 7.3 | Rh63 26%, Rh64 20%, Rh59 11% |

VASP's potentials at the atoms were these, in eV.

```
       1 -81.0967       2 -81.1576       3 -80.5708       4 -80.5599       5 -81.4683
       6 -81.4647       7 -80.0480       8 -79.9985       9 -80.3253      10 -80.3427
      11 -80.4458      12 -80.4112      13 -81.1558      14 -81.2094      15 -80.8446
      16 -80.8619      17 -80.9486      18 -80.8931      19 -80.0833      20 -80.0620
      21 -80.3983      22 -80.3694      23 -80.1086      24 -80.2187      25 -81.0895
      26 -81.0853      27 -80.5525      28 -80.4960      29 -81.4157      30 -81.4518
      31 -80.0226      32 -80.0496      33 -80.3130      34 -80.2161      35 -80.2831
      36 -80.4464      37 -81.2093      38 -81.1507      39 -80.8037      40 -80.8110
      41 -80.9181      42 -80.9322      43 -80.0972      44 -79.8531      45 -80.3109
      46 -80.3271      47 -80.0877      48 -80.1351      49 -78.3913      50 -71.2964
      51 -71.0604      52 -71.5403      53 -71.0826      54 -71.3349      55 -71.0557
      56 -71.5004      57 -71.0660      58 -73.6171      59 -73.6261      60 -73.4561
      61 -73.3966      62 -73.4971      63 -73.6363      64 -73.4865      65 -73.1944
      66 -91.1722      67 -91.3278      68 -90.9866      69 -91.2986      70 -91.0630
      71 -91.0870      72 -91.0456      73 -91.2778      74 -91.2865      75 -91.3084
      76 -91.0856      77 -90.7752      78 -90.9489      79 -90.4732      80 -91.0867
      81 -91.3307
```

The point-charge model gives +0.136 eV for the images. Beyond 5.55 Å the 32 far atoms' potentials differ from the model's by −0.029 V, with a scatter of 0.034 V. So E_corr = 0.136 − (−1)(−0.029) = +0.107 eV.

E_defect − E_perfect = −1430.4745 − (−1429.0665) = −1.408 eV.

With the second sampling of k the same atoms gave this.

```
   1 F= -.14304944E+04 E0= -.14304944E+04  d E =-.348459E-16
```

There the difference is −1430.4944 − (−1429.0803) = −1.414 eV. The error bar is √(0.006² + 0.034² + 0.001²), which is rounded to 0.04 eV.

Against the pure elements, with E_F = 0, E_f = −1.408 + (0.107) − (−2.857) + (−1)(2.542) = −0.99 ± 0.04 eV. It becomes −0.99 − (−2.35) = 1.37 eV when Tl-rich and −0.99 − (−2.31) = 1.32 eV when Tl-poor.

##### Its transition levels

Its lowest states cross where E_F = (−2.11 − (−2.97))/1 = 0.86 eV, from +1 to 0 and E_F = (−0.99 − (−2.11))/1 = 1.12 eV, from 0 to −1.

### All the formation energies

| Defect | Charge | Tl-rich (eV) | Tl-poor (eV) | Error bar (eV) |
|---|---|---|---|---|
| Tl vacancy | −1 | 1.18 | 1.09 | 0.06 |
| Tl interstitial | +1 | 0.05 | 0.14 | 0.07 |
| Tl interstitial | 0 | 1.74 | 1.83 | 0.01 |
| Tl interstitial | −1 | 3.57 | 3.67 | 0.16 |
| Tl-on-Ga antisite | 0 | 0.99 | 0.99 | 0.02 |
| Tl-on-Rh antisite | 0 | 0.48 | 0.57 | 0.01 |
| Tl-on-Rh antisite | −1 | 2.02 | 2.12 | 0.08 |
| Tl-on-Rh antisite | −2 | 4.12 | 4.22 | 0.21 |
| Ga vacancy | −2 | 2.90 | 2.81 | 0.31 |
| Ga vacancy | −3 | 4.40 | 4.31 | 0.49 |
| Ga interstitial | +1 | 3.27 | 3.36 | 0.06 |
| Ga-on-Tl antisite | 0 | 2.77 | 2.77 | 0.01 |
| Ga-on-Tl antisite | −1 | 4.71 | 4.71 | 0.05 |
| Ga-on-Tl antisite | −2 | 6.53 | 6.53 | 0.45 |
| Ga-on-Rh antisite | 0 | 1.88 | 1.97 | 0.01 |
| Ga-on-Rh antisite | −1 | 3.55 | 3.65 | 0.17 |
| Ga-on-Rh antisite | −2 | 5.68 | 5.77 | 0.65 |
| Rh vacancy | −1 | 1.08 | 1.08 | 0.06 |
| Rh vacancy | −2 | 2.88 | 2.88 | 0.18 |
| Rh vacancy | −3 | 5.57 | 5.57 | 0.34 |
| Rh interstitial | +1 | 1.85 | 1.85 | 0.07 |
| Rh-on-Tl antisite | +1 | 0.98 | 0.89 | 0.07 |
| Rh-on-Tl antisite | 0 | 1.95 | 1.86 | 0.02 |
| Rh-on-Ga antisite | 0 | −0.24 | −0.33 | 0.01 |
| F vacancy | +1 | 0.54 | 0.59 | 0.07 |
| F vacancy | 0 | 1.98 | 2.02 | 0.03 |
| F vacancy | −1 | 3.78 | 3.82 | 0.20 |
| F interstitial | +1 | −0.62 | −0.66 | 0.23 |
| F interstitial | 0 | 0.24 | 0.19 | 0.02 |
| F interstitial | −1 | 1.37 | 1.32 | 0.04 |

These are for a Fermi level at the valence band's top, and each grows by its charge times the Fermi level.

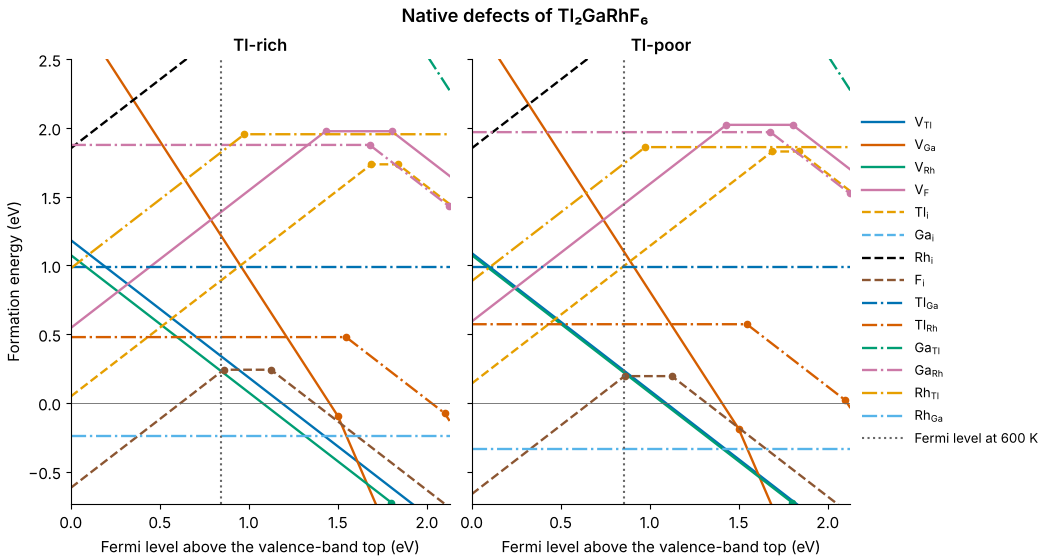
Each defect's formation energy against the Fermi level, in the lowest of the charge states that gave an energy, under Tl-rich and Tl-poor conditions. A line's slope is the charge, and a dot is a transition level. Vacancies (V) are solid, interstitials (i) dashed and antisites dash-dotted. The dotted line is the Fermi level at which the undoped crystal is neutral at 600 K. Lines above 2.5 eV or below −0.7 eV are cut off.

| Defect | Transition levels (eV above the valence band's top) |
|---|---|
| Tl vacancy | only −1 is known (no energy for charge 0) |
| Tl interstitial | (+1/0) at 1.69 ± 0.06; (0/−1) at 1.84 ± 0.15 (at 0 the electron is on a host Rh 4.3 Å away) (at −1 an electron is on a host Rh 4.6 Å away) |
| Tl-on-Ga antisite | 0 throughout, of the charges tried |
| Tl-on-Rh antisite | (0/−1) at 1.55 ± 0.08; (−1/−2) at 2.10 ± 0.22 (at −1 an electron is on a host Rh 5.2 Å away) |
| Ga vacancy | (−2/−3) at 1.50 ± 0.58 (doubtful: partly filled orbitals at −2) |
| Ga interstitial | +1 throughout, of the charges tried |
| Ga-on-Tl antisite | (0/−2) at 1.88 ± 0.22 (at −2 an electron is on a host Rh 7.5 Å away) |
| Ga-on-Rh antisite | (0/−1) at 1.68 ± 0.17; (−1/−2) at 2.12 ± 0.67 (at −1 an electron is on a host Rh 6.3 Å away) |
| Rh vacancy | (−1/−2) at 1.80 ± 0.19 (at −2 an electron is on a host Rh 5.1 Å away) (no energy for charge 0) |
| Rh interstitial | +1 throughout, of the charges tried |
| Rh-on-Tl antisite | (+1/0) at 0.98 ± 0.06 |
| Rh-on-Ga antisite | 0 throughout, of the charges tried |
| F vacancy | (+1/0) at 1.43 ± 0.06; (0/−1) at 1.80 ± 0.19 (at 0 the electron is on a host Rh 5.7 Å away) (at −1 an electron is on a host Rh 7.3 Å away) |
| F interstitial | (+1/0) at 0.86 ± 0.23; (0/−1) at 1.12 ± 0.03 (at +1 a hole is on a host Rh 6.0 Å away) |

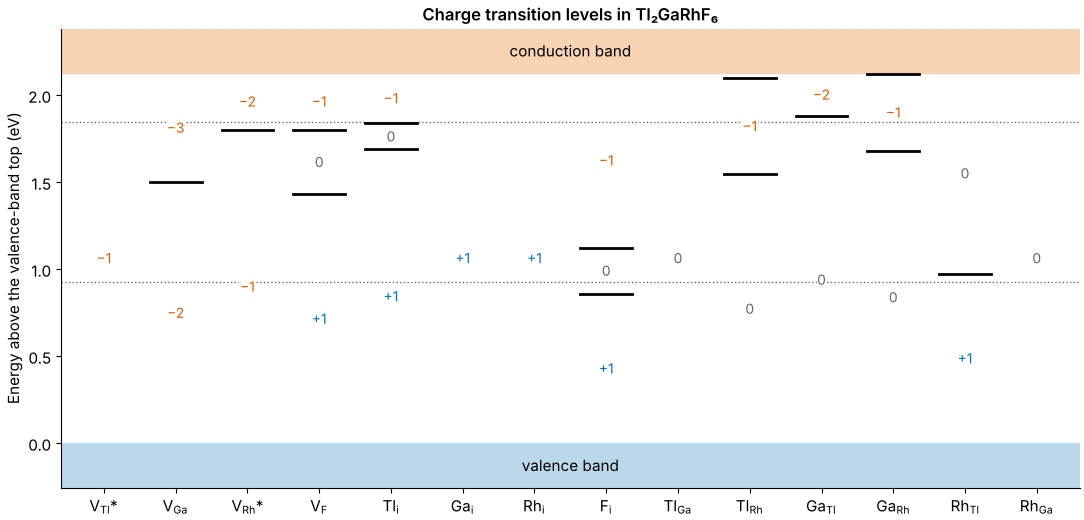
Each defect's transition levels in the gap, as black bars, with the charge that it takes for a Fermi level between them. Only some charges were tried, so a level can be missing, most of all for a dear defect. A defect without a bar keeps one of those charges across the gap, and a range too narrow for a label has none. A star marks one for which some charge gave no energy, so that its levels may be incomplete or misplaced. The band edges are HSE06's, and the dotted lines are those of r²SCAN+rVV10.

### Disorder that keeps the composition

A set of defects that changes neither the composition nor the charge has an energy that depends on no chemical potential or band edge. Its members are far apart, and take the cheapest of their calculated charges that cancel, one for each kind. Where a charge gave no energy, that can force unlikely ones, and the sum is only an upper bound. In its error bar their changes with k add with their signs.

| Set | Defects | Their E_f against the pure elements (eV) | Sum (eV) | For each defect (eV) |
|---|---|---|---|---|
| Tl Frenkel pair | Tl vacancy at −1, Tl interstitial at +1 | (2.47) + (−1.24) | 1.23 ± 0.09 | 0.62 |
| Ga–Rh exchange | Ga-on-Rh antisite at 0, Rh-on-Ga antisite at 0 | (−2.53) + (4.17) | 1.64 ± 0.01 | 0.82 |
| F Frenkel pair | F vacancy at +1, F interstitial at −1 | (2.90) + (−0.99) | 1.91 ± 0.08 | 0.96 |
| Schottky set | 6 × F vacancy at +1, Ga vacancy at −3, Rh vacancy at −1, 2 × Tl vacancy at −1 | 6 × (2.90) + (8.69) + (0.95) + 2 × (2.47), with 10 atoms returned to the crystal at −2.084 each | 11.11 ± 0.65 | 1.11 |
| Tl–Rh exchange | Tl-on-Rh antisite at 0, Rh-on-Tl antisite at 0 | (−0.93) + (3.36) | 2.43 ± 0.03 | 1.22 |
| Rh Frenkel pair | Rh vacancy at −1, Rh interstitial at +1 | (0.95) + (1.98) | 2.93 ± 0.10 | 1.46 |
| Tl–Ga exchange | Tl-on-Ga antisite at 0, Ga-on-Tl antisite at 0 | (3.99) + (−0.24) | 3.76 ± 0.02 | 1.88 |

### A larger supercell

The error bars leave out the supercell's size, so the leading defects were relaxed again in 200 atoms, a cell with edges of 14.73, 14.95 and 14.98 Å. Only the directions in which it grew are tested. Each started from the smaller cell's displacements, with the k-point (0.230, 0.312, −0.250).

The perfect supercell's runs took 17 min of wall time on 60 CPU cores. VASP's last iterations for it, and its energy in eV, were these.

```
       N       E                     dE             d eps       ncg     rms          rms(c)
...
DAV:   3    -0.357259299732E+04    0.23307E-01   -0.92440E-02  2085   0.628E-01    0.897E-01
DAV:   4    -0.357257312464E+04    0.19873E-01   -0.70951E-02  2040   0.696E-01    0.415E-01
DAV:   5    -0.357257466979E+04   -0.15451E-02   -0.53830E-02  2370   0.415E-01    0.383E-01
DAV:   6    -0.357257335302E+04    0.13168E-02   -0.74948E-03  1800   0.157E-01    0.251E-01
DAV:   7    -0.357257275625E+04    0.59677E-03   -0.57509E-03  2010   0.132E-01    0.124E-01
DAV:   8    -0.357257280387E+04   -0.47618E-04   -0.29952E-03  1710   0.967E-02
   1 F= -.35725728E+04 E0= -.35725728E+04  d E =-.196621E-25

  free  energy   TOTEN  =     -3572.57280387 eV
  energy  without entropy=    -3572.57280387  energy(sigma->0) =    -3572.57280387
```

It printed this electrostatic potential at each atom, as an electron's energy in eV. Its atoms are F 1 to 120, Ga 121 to 140, Rh 141 to 160 and Tl 161 to 200.

```
       1 -81.1601       2 -81.1531       3 -80.5524       4 -80.5817       5 -81.4446
       6 -81.4120       7 -80.0339       8 -80.0365       9 -80.3275      10 -80.3162
      11 -80.4207      12 -80.4245      13 -81.1821      14 -81.1889      15 -80.8118
      16 -80.8302      17 -80.9651      18 -80.9736      19 -80.0319      20 -80.0529
      21 -80.3750      22 -80.3665      23 -80.2033      24 -80.1833      25 -81.1499
      26 -81.1612      27 -80.5729      28 -80.5382      29 -81.4270      30 -81.4205
      31 -80.0199      32 -80.0260      33 -80.3124      34 -80.3185      35 -80.4365
      36 -80.4266      37 -81.1620      38 -81.1788      39 -80.8105      40 -80.8225
      41 -80.9810      42 -80.9634      43 -80.0423      44 -80.0307      45 -80.3823
      46 -80.3532      47 -80.2030      48 -80.1977      49 -81.1644      50 -81.1523
      51 -80.5499      52 -80.5756      53 -81.4231      54 -81.4264      55 -80.0258
      56 -80.0219      57 -80.3208      58 -80.3198      59 -80.4286      60 -80.4398
      61 -81.1782      62 -81.1667      63 -80.8280      64 -80.8155      65 -80.9699
      66 -80.9781      67 -80.0364      68 -80.0400      69 -80.3548      70 -80.3795
      71 -80.2032      72 -80.2074      73 -81.1618      74 -81.1564      75 -80.5741
      76 -80.5523      77 -81.4134      78 -81.4419      79 -80.0378      80 -80.0322
      81 -80.3177      82 -80.3228      83 -80.4219      84 -80.4218      85 -81.1872
      86 -81.1708      87 -80.8292      88 -80.8053      89 -80.9713      90 -80.9686
      91 -80.0509      92 -80.0302      93 -80.3637      94 -80.3715      95 -80.1850
      96 -80.2000      97 -81.1351      98 -81.1445      99 -80.5595     100 -80.5559
     101 -81.4367     102 -81.4464     103 -80.0161     104 -80.0199     105 -80.2991
     106 -80.2984     107 -80.4441     108 -80.4394     109 -81.1882     110 -81.1871
     111 -80.8159     112 -80.8110     113 -80.9614     114 -80.9517     115 -80.0433
     116 -80.0331     117 -80.3581     118 -80.3653     119 -80.1894     120 -80.1946
     121 -71.3248     122 -71.0476     123 -71.4943     124 -71.0577     125 -71.3236
     126 -71.0446     127 -71.4915     128 -71.0567     129 -71.3274     130 -71.0476
     131 -71.4862     132 -71.0575     133 -71.3247     134 -71.0478     135 -71.4852
     136 -71.0492     137 -71.3236     138 -71.0464     139 -71.4901     140 -71.0563
     141 -73.6483     142 -73.6437     143 -73.4468     144 -73.4530     145 -73.6457
     146 -73.6466     147 -73.4517     148 -73.4493     149 -73.6471     150 -73.6445
     151 -73.4474     152 -73.4509     153 -73.6428     154 -73.6485     155 -73.4535
     156 -73.4494     157 -73.6471     158 -73.6490     159 -73.4494     160 -73.4503
     161 -91.2140     162 -91.2134     163 -91.0204     164 -91.2741     165 -91.0458
     166 -91.0474     167 -91.0200     168 -91.2691     169 -91.2271     170 -91.2182
     171 -91.0277     172 -91.2684     173 -91.0456     174 -91.0507     175 -91.0275
     176 -91.2720     177 -91.2202     178 -91.2282     179 -91.0285     180 -91.2727
     181 -91.0532     182 -91.0474     183 -91.0279     184 -91.2696     185 -91.2124
     186 -91.2142     187 -91.0189     188 -91.2683     189 -91.0459     190 -91.0447
     191 -91.0215     192 -91.2732     193 -91.2204     194 -91.2191     195 -91.0159
     196 -91.2717     197 -91.0452     198 -91.0449     199 -91.0143     200 -91.2733
```

#### The Rh-on-Ga antisite at 0

VASP's energies, step by step, were these.

```
   1 F= -.35813240E+04 E0= -.35813240E+04  d E =-.185686E-30
   1 F= -.35813190E+04 E0= -.35813190E+04  d E =-.358132E+04
   2 F= -.35813251E+04 E0= -.35813251E+04  d E =-.358133E+04
   3 F= -.35813394E+04 E0= -.35813394E+04  d E =-.358134E+04
   4 F= -.35813416E+04 E0= -.35813416E+04  d E =-.358134E+04
   5 F= -.35813431E+04 E0= -.35813431E+04  d E =-.358134E+04
   6 F= -.35813402E+04 E0= -.35813402E+04  d E =-.358134E+04
   7 F= -.35813453E+04 E0= -.35813453E+04  d E =-.358135E+04
   8 F= -.35813407E+04 E0= -.35813407E+04  d E =-.358134E+04
   9 F= -.35813456E+04 E0= -.35813456E+04  d E =-.358135E+04
  10 F= -.35813350E+04 E0= -.35813350E+04  d E =-.358134E+04
  11 F= -.35813472E+04 E0= -.35813472E+04  d E =-.358135E+04
  12 F= -.35813244E+04 E0= -.35813244E+04  d E =-.358132E+04
   1 F= -.35813481E+04 E0= -.35813481E+04  d E =-.181049E-25

  free  energy   TOTEN  =     -3581.34814146 eV
  energy  without entropy=    -3581.34814146  energy(sigma->0) =    -3581.34814146
```

The difference from the perfect cell is −3581.3481 − (−3572.5728) = −8.775 eV. So the formation energy changes by (−8.775) − (−8.781) = +0.01 eV. The relaxation took 126 min of wall time on 60 CPU cores.

The tables and diagrams keep the smaller cell's energies, so that all the defects are treated alike.

### Equilibrium

A charge state's concentration is its sites per cm³ times exp(−E_f/kT), held below the number of sites, which a defect's charges share, and the Fermi level is where all charges cancel. Different defects don't compete for a site. Only the chosen site and its equivalents are counted. The entropy of vibrations and of spins is left out, as are clusters of defects. Free carriers follow Boltzmann's statistics in one parabolic valley, whose mass comes from the curvatures along x, y and z at the band's very edge. Those are taken from the calculation that relaxed the crystal. In a band this undercounts the states, and so the carriers, if there are several valleys, other bands near the edge, or a heavy direction between the axes. For holes the inverse masses along x, y and z are 0.000, 0.052 and 0.084, of which any under 0.02 in size counts as that, so the mass is (1² × 50.00 × 19.23 × 11.90)^(1/3) = 22.54, where the first factor is the edge's degeneracy. For electrons the inverse masses along x, y and z are 0.835, 0.525 and 0.483, so the mass is (1² × 1.20 × 1.90 × 2.07)^(1/3) = 1.68, where the first factor is the edge's degeneracy. A band then offers 2(2πmkT/h²)^(3/2) states, which at 600 K is 7.6×10²¹ cm⁻³ for holes and 1.5×10²⁰ cm⁻³ for electrons. The temperatures are chosen to show the trend, and aren't a recipe for growth. In molecular dynamics with a machine-learned potential this polymorph melts at or below 920 K, and it may decompose sooner, so any figure for that temperature or above is for a crystal that wouldn't exist.

#### Tl-rich

|  | 450 K | 600 K | 750 K | 900 K | E_f at 600 K (eV) |
|---|---|---|---|---|---|
| Fermi level (eV) | 0.85 | 0.84 | 0.84 | 0.83 |  |
| Rh-on-Ga antisite at 0 (cm⁻³) | 1.6×10²¹ | 1.6×10²¹ | 1.6×10²¹ | 1.5×10²¹ | −0.24 |
| F interstitial at +1 (cm⁻³) | 9.1×10¹⁸ | 4.0×10¹⁹ | 9.9×10¹⁹ | 1.8×10²⁰ | 0.23 |
| Rh vacancy at −1 (cm⁻³) | 8.6×10¹⁸ | 3.6×10¹⁹ | 8.2×10¹⁹ | 1.4×10²⁰ | 0.23 |
| F interstitial at 0 (cm⁻³) | 6.4×10¹⁸ | 3.0×10¹⁹ | 7.3×10¹⁹ | 1.3×10²⁰ | 0.24 |
| Tl vacancy at −1 (cm⁻³) | 5.2×10¹⁷ | 4.4×10¹⁸ | 1.6×10¹⁹ | 3.6×10¹⁹ | 0.34 |
| Tl-on-Rh antisite at 0 (cm⁻³) | 1.4×10¹⁶ | 3.1×10¹⁷ | 2.0×10¹⁸ | 6.7×10¹⁸ | 0.48 |
| F interstitial at −1 (cm⁻³) | 4.8×10¹⁵ | 1.3×10¹⁷ | 9.0×10¹⁷ | 3.1×10¹⁸ | 0.52 |
| Tl interstitial at +1 (cm⁻³) | 3.3×10¹¹ | 1.1×10¹⁴ | 3.6×10¹⁵ | 3.7×10¹⁶ | 0.89 |
| Tl-on-Ga antisite at 0 (cm⁻³) | 1.4×10¹⁰ | 8.1×10¹² | 3.7×10¹⁴ | 4.7×10¹⁵ | 0.99 |
| Tl-on-Rh antisite at −1 (cm⁻³) | 2.0×10⁸ | 3.9×10¹¹ | 3.5×10¹³ | 7.0×10¹⁴ | 1.18 |
| Rh vacancy at −2 (cm⁻³) | 1.7×10⁸ | 3.3×10¹¹ | 2.9×10¹³ | 5.5×10¹⁴ | 1.19 |
| Ga vacancy at −2 (cm⁻³) | 4.1×10⁷ | 9.5×10¹⁰ | 9.5×10¹² | 2.0×10¹⁴ | 1.22 |
| F vacancy at +1 (cm⁻³) | 8.8×10⁵ | 7.1×10⁹ | 1.6×10¹² | 6.1×10¹³ | 1.39 |
| Tl interstitial at 0 (cm⁻³) | 1.2×10² | 8.6×10⁶ | 7.1×10⁹ | 6.2×10¹¹ | 1.74 |
| Free holes (cm⁻³) | 1.7×10¹² | 6.3×10¹⁴ | 2.4×10¹⁶ | 2.9×10¹⁷ |  |
| Free electrons (cm⁻³) | 4.3×10⁵ | 2.5×10⁹ | 4.8×10¹¹ | 1.6×10¹³ |  |
| Fermi level after cooling to 300 K (eV) | 0.85 | 0.85 | 0.85 | 0.85 |  |
| Free holes after cooling (cm⁻³) | 1.4×10⁷ | 1.3×10⁷ | 1.3×10⁷ | 1.3×10⁷ |  |
| Free electrons after cooling (cm⁻³) | under 1 | under 1 | under 1 | under 1 |  |

The neutrality was solved again 300 times, with each formation energy drawn independently from its error bar. The middle 68% of those put the Fermi level at 600 K at 0.71 to 0.96 eV and the Rh-on-Ga antisite at 0 at 1.6×10²¹ cm⁻³, and after cooling gave 1.7×10⁴ to 1.4×10¹⁰ free holes and under 1 to 1.5×10¹ free electrons per cm³.

When Tl-rich, the Rh-on-Ga antisite at 0 fills 99% of the sites equivalent to its own at 600 K, which is beyond the dilute limit, so the figures only show that such disorder is easy.

#### Tl-poor

|  | 450 K | 600 K | 750 K | 900 K | E_f at 600 K (eV) |
|---|---|---|---|---|---|
| Fermi level (eV) | 0.86 | 0.85 | 0.85 | 0.84 |  |
| Rh-on-Ga antisite at 0 (cm⁻³) | 1.6×10²¹ | 1.6×10²¹ | 1.6×10²¹ | 1.6×10²¹ | −0.33 |
| F interstitial at +1 (cm⁻³) | 2.1×10¹⁹ | 7.8×10¹⁹ | 1.7×10²⁰ | 2.8×10²⁰ | 0.19 |
| F interstitial at 0 (cm⁻³) | 2.1×10¹⁹ | 7.1×10¹⁹ | 1.4×10²⁰ | 2.2×10²⁰ | 0.19 |
| Rh vacancy at −1 (cm⁻³) | 1.2×10¹⁹ | 4.4×10¹⁹ | 9.3×10¹⁹ | 1.5×10²⁰ | 0.22 |
| Tl vacancy at −1 (cm⁻³) | 8.4×10¹⁸ | 3.3×10¹⁹ | 7.4×10¹⁹ | 1.2×10²⁰ | 0.24 |
| F interstitial at −1 (cm⁻³) | 2.3×10¹⁶ | 3.9×10¹⁷ | 2.0×10¹⁸ | 5.7×10¹⁸ | 0.46 |
| Tl-on-Rh antisite at 0 (cm⁻³) | 1.3×10¹⁵ | 5.0×10¹⁶ | 4.6×10¹⁷ | 2.0×10¹⁸ | 0.57 |
| Tl interstitial at +1 (cm⁻³) | 2.1×10¹⁰ | 1.4×10¹³ | 7.4×10¹⁴ | 1.0×10¹⁶ | 0.99 |
| Tl-on-Ga antisite at 0 (cm⁻³) | 1.4×10¹⁰ | 8.0×10¹² | 3.7×10¹⁴ | 4.7×10¹⁵ | 0.99 |
| Ga vacancy at −2 (cm⁻³) | 9.4×10⁸ | 8.8×10¹¹ | 5.2×10¹³ | 7.6×10¹⁴ | 1.10 |
| Rh vacancy at −2 (cm⁻³) | 3.6×10⁸ | 5.0×10¹¹ | 3.7×10¹³ | 6.3×10¹⁴ | 1.17 |
| Tl-on-Rh antisite at −1 (cm⁻³) | 2.6×10⁷ | 7.8×10¹⁰ | 9.5×10¹² | 2.3×10¹⁴ | 1.26 |
| F vacancy at +1 (cm⁻³) | 1.8×10⁵ | 2.3×10⁹ | 6.9×10¹¹ | 3.1×10¹³ | 1.45 |
| Rh-on-Tl antisite at +1 (cm⁻³) | 9.3×10¹ | 7.9×10⁶ | 7.3×10⁹ | 7.0×10¹¹ | 1.74 |
| Free holes (cm⁻³) | 1.2×10¹² | 5.0×10¹⁴ | 2.1×10¹⁶ | 2.7×10¹⁷ |  |
| Free electrons (cm⁻³) | 6.3×10⁵ | 3.1×10⁹ | 5.4×10¹¹ | 1.8×10¹³ |  |
| Fermi level after cooling to 300 K (eV) | 0.86 | 0.86 | 0.86 | 0.85 |  |
| Free holes after cooling (cm⁻³) | 9.7×10⁶ | 1.1×10⁷ | 1.1×10⁷ | 1.2×10⁷ |  |
| Free electrons after cooling (cm⁻³) | under 1 | under 1 | under 1 | under 1 |  |

The neutrality was solved again 300 times, with each formation energy drawn independently from its error bar. The middle 68% of those put the Fermi level at 600 K at 0.72 to 0.96 eV and the Rh-on-Ga antisite at 0 at 1.6×10²¹ cm⁻³, and after cooling gave 1.4×10⁴ to 1.1×10¹⁰ free holes and under 1 to 1.9×10¹ free electrons per cm³.

When Tl-poor, the Rh-on-Ga antisite at 0 fills 100% of the sites equivalent to its own at 600 K, which is beyond the dilute limit, so the figures only show that such disorder is easy.

In cooling, each kind of defect keeps the number that it had when hot, and only its charge changes.

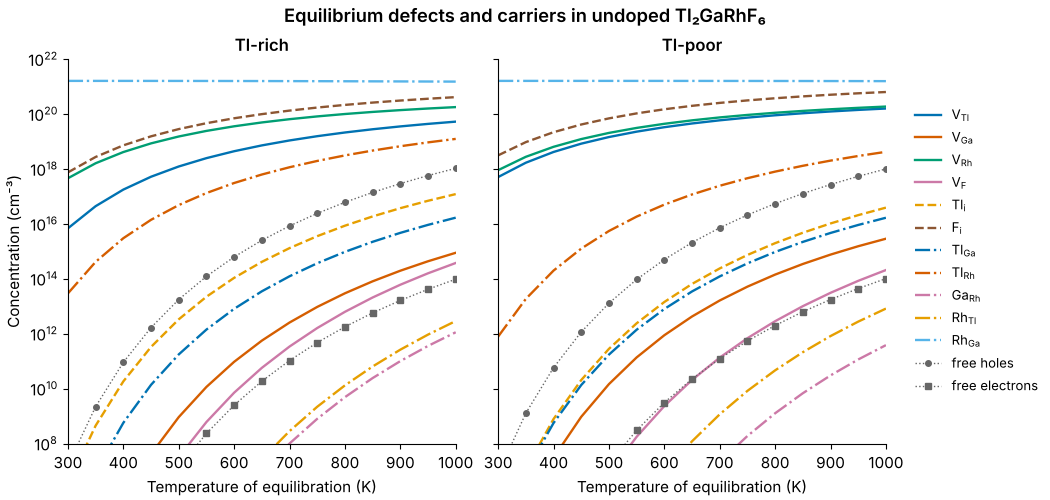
The concentrations of defects, summed over their charge states, and of carriers, if the crystal reaches equilibrium at each temperature. The formation energies and chemical potentials are those at 0 K. Two defects that compensate each other have nearly the same curve, so one can hide the other. What stays below the axis is left out.

### Limits on doping

Doping moves the Fermi level towards a band, which makes the defects of opposite sign cheaper, and it stops where one of them costs nothing. Each limit is taken at the point of the chemical potentials' region that favours it most, which a linear programme finds, and which can lie between corners. For p-type doping that is Δμ = −1.28 eV for Tl, −4.29 eV for Ga, 0.12 eV for Rh and −2.35 eV for F. For n-type doping that is Δμ = −1.38 eV for Tl, −4.38 eV for Ga, 0.13 eV for Rh and −2.31 eV for F. Even under the best conditions for p-type doping, the F interstitial at +1 costs nothing once the Fermi level falls to 0.62 eV, which is 0.62 eV short of the valence band. Even under the best conditions for n-type doping, the Rh vacancy at −1 costs nothing once the Fermi level rises to 1.08 eV, which is 1.05 eV short of the conduction band. This says nothing of whether a suitable dopant exists.

### Limits

The supercell has 80 atoms. In 200 atoms the energy changed by +0.01 eV for the Rh-on-Ga antisite at 0. Each kind was calculated on one site, from one start for each charge, except for the few that were started again, where the lowest corrected formation energy counts. Clusters and impurities are left out, so the commonest defect is only that among defects of single atoms. The diagrams, the sets and the equilibrium lack the Tl vacancy at 0 and Rh vacancy at 0, for which no run reached a usable energy. In 15 of the states that count the energy had nearly stopped falling, but a force of over 0.1 eV/Å was left. The error bars cover the k-points, the charge correction and the unfinished relaxation, and leave out the cell's size, the functional and any lower minimum that no start found. The two functionals put the valence and conduction edges 0.92 and 0.28 eV apart. A level's distance from an edge depends on the functional by at least that much, and by more for any that gives a wider gap than HSE06. A level outside the semilocal gap is in the gap only by that shift, and may really be shallow. Charges beyond those listed weren't tried. Semilocal DFT tends to bind holes too weakly. Self-trapping wasn't tried.

